# Simulated properties of VCo5F20, polymorph S4

The nominal charges in VCo5F20 are V +5, Co +3 and F -1. A structure search gave the polymorphs and their orderings their names. “The learned potential” is the interatomic potential of that search. Our DFT code, like VASP, is a plane-wave DFT code. r²SCAN+EpsX is a hybrid whose share of exact exchange is set by the crystal's calculated ε∞. These logs supplement a report on the compound, whose other calculations supply the inputs that aren't derived here.

S4, an ordered state, as relaxed in r²SCAN+rVV10 with no U, in fractional coordinates:
P1; a 5.255, b 9.716, c 13.723, α 101.9, β 96.1, γ 90.2
V 0.154 0.880 0.846
V 0.190 0.372 0.850
Co 0.684 0.633 0.365
Co 0.021 0.311 0.091
Co 0.939 0.440 0.553
Co 0.179 0.386 0.353
Co 0.518 0.059 0.088
Co 0.678 0.126 0.350
Co 0.030 0.811 0.092
Co 0.440 0.185 0.552
Co 0.181 0.885 0.360
Co 0.526 0.564 0.097
F 0.373 0.230 0.403
F 0.975 0.537 0.316
F 0.757 0.582 0.490
F 0.334 0.210 0.062
F 0.217 0.476 0.133
F 0.982 0.839 0.956
F 0.899 0.802 0.768
F 0.394 0.422 0.774
F 0.594 0.172 0.228
F 0.621 0.364 0.578
F 0.872 0.313 0.404
F 0.036 0.550 0.666
F 0.482 0.460 0.319
F 0.722 0.410 0.128
F 0.828 0.146 0.054
F 0.330 0.732 0.851
F 0.428 0.964 0.953
F 0.038 0.531 0.874
F 0.086 0.274 0.229
F 0.121 0.275 0.575
F 0.389 0.733 0.396
F 0.986 0.037 0.318
F 0.728 0.102 0.481
F 0.334 0.717 0.059
F 0.215 0.981 0.131
F 0.993 0.337 0.955
F 0.965 0.284 0.761
F 0.321 0.930 0.758
F 0.601 0.665 0.226
F 0.257 0.004 0.483
F 0.888 0.804 0.402
F 0.230 0.487 0.483
F 0.484 0.954 0.311
F 0.718 0.920 0.125
F 0.830 0.648 0.057
F 0.367 0.229 0.870
F 0.443 0.467 0.967
F 0.015 0.043 0.879
F 0.094 0.780 0.229
F 0.516 0.134 0.664
V has 6 F at 1.69–2.03 Å; Co has 5 or 6 F at 1.72–2.04 Å.
By those neighbours, no two V share an anion; the Co polyhedra share corners with one another and form sheets. All the bonds between cations and anions together form sheets.

A calculation below may use another cell or other axes, or relax the structure again.

## Magnetism of VCo5F20, polymorph S4

These runs look for the magnetic ground state. They fix a Hubbard U, try several fillings of the open shells, and go on to compare spin orders where there are any to compare.

Starting structure, polymorph S4, as r²SCAN+rVV10 relaxed it
atoms  volume (Å³ an atom)
52     13.106

Our DFT code, linear response in r²SCAN+U, polymorph S4, in a first state, with U in = Co 4.0 eV, cell repeated 1×1×1
Crystal: 52 atoms, lattice volume = 681.493 Å³
Co (atom 42 and its equivalents): n₀ = 6.6169, χ₀ = -0.1681 eV⁻¹, χ = -0.0962 eV⁻¹, U = 4.441 eV
Co (atom 43 and its equivalents): n₀ = 6.6173, χ₀ = -0.1630 eV⁻¹, χ = -0.0942 eV⁻¹, U = 4.477 eV
Co (atom 44 and its equivalents): n₀ = 6.6937, χ₀ = -0.1911 eV⁻¹, χ = -0.0969 eV⁻¹, U = 5.082 eV
Co (atom 45 and its equivalents): n₀ = 6.6414, χ₀ = -0.1658 eV⁻¹, χ = -0.0951 eV⁻¹, U = 4.487 eV
Co (atom 46 and its equivalents): n₀ = 6.6211, χ₀ = -0.1654 eV⁻¹, χ = -0.0949 eV⁻¹, U = 4.491 eV
Co (atom 47 and its equivalents): n₀ = 6.6444, χ₀ = -0.1680 eV⁻¹, χ = -0.0958 eV⁻¹, U = 4.489 eV
Co (atom 48 and its equivalents): n₀ = 6.6172, χ₀ = -0.1620 eV⁻¹, χ = -0.0943 eV⁻¹, U = 4.438 eV
Co (atom 49 and its equivalents): n₀ = 6.6724, χ₀ = -0.1976 eV⁻¹, χ = -0.1024 eV⁻¹, U = 4.703 eV
(the other sites' lines are left out, though they count in each element's mean)

Our DFT code, linear response in r²SCAN+U, polymorph S4, in the lowest state of the search below, with U in = Co 4.55 eV, cell repeated 1×1×1
Crystal: 52 atoms, lattice volume = 681.493 Å³
Co (atom 42 and its equivalents): n₀ = 6.6009, χ₀ = -0.1613 eV⁻¹, χ = -0.0927 eV⁻¹, U = 4.590 eV
Co (atom 43 and its equivalents): n₀ = 6.6012, χ₀ = -0.1560 eV⁻¹, χ = -0.0907 eV⁻¹, U = 4.610 eV
Co (atom 44 and its equivalents): n₀ = 6.6778, χ₀ = -0.1804 eV⁻¹, χ = -0.0929 eV⁻¹, U = 5.220 eV
Co (atom 45 and its equivalents): n₀ = 6.6267, χ₀ = -0.1596 eV⁻¹, χ = -0.0916 eV⁻¹, U = 4.648 eV
Co (atom 46 and its equivalents): n₀ = 6.6048, χ₀ = -0.1583 eV⁻¹, χ = -0.0913 eV⁻¹, U = 4.640 eV
Co (atom 47 and its equivalents): n₀ = 6.6284, χ₀ = -0.1600 eV⁻¹, χ = -0.0919 eV⁻¹, U = 4.628 eV
Co (atom 48 and its equivalents): n₀ = 6.6010, χ₀ = -0.1552 eV⁻¹, χ = -0.0907 eV⁻¹, U = 4.582 eV
Co (atom 49 and its equivalents): n₀ = 6.6818, χ₀ = -0.1825 eV⁻¹, χ = -0.0931 eV⁻¹, U = 5.267 eV
(the other sites' lines are left out, though they count in each element's mean)



Occupation-matrix control in r²SCAN+U, polymorph S4, Co with 6 electrons: 9 of 9 starts converged (the shell has 5 high-spin fillings), and the lowest 9 are listed
start                         above lowest (eV an ion)  gap (eV)  moments (μB)
↑ z2 xz yz x2-y2 xy, ↓ yz     0.0000                    2.41      F |m| 0.00 to 0.31 Co |m| 3.01 to 3.21
↑ z2 xz yz x2-y2 xy, ↓ xz     0.0000                    2.41      F |m| 0.00 to 0.31 Co |m| 3.01 to 3.21
↑ z2 xz yz x2-y2 xy, ↓ x2-y2  0.0000                    2.41      F |m| 0.00 to 0.31 Co |m| 3.01 to 3.21
↑ z2 xz yz x2-y2 xy, ↓ xy     0.0481                    1.69      F |m| 0.00 to 0.31 Co |m| 3.02 to 3.21
↑ z2 xz yz x2-y2 xy, ↓ z2     0.2976                    1.17      F |m| 0.00 to 0.18 Co |m| 0.04 to 3.19
↑ yz x2-y2 xy, ↓ yz x2-y2 xy  0.6468                    2.42      Co |m| 0.00 to 0.03
↑ xz yz x2-y2 xy, ↓ yz xy     0.6735                    0.44      F |m| 0.00 to 0.16 Co |m| 1.86 to 1.95
↑ xz yz x2-y2 xy, ↓ xz xy     0.6771                    0.47      F |m| 0.00 to 0.16 Co |m| 1.86 to 1.95
↑ xz yz xy, ↓ xz yz xy        1.0570                    1.59      Co |m| 0.00 to 0.00

Our DFT code, U-ramping in r²SCAN+U, polymorph S4 (some columns)
ramp step   1: up U = 0.0000 eV  F+E_penalty+E_count = -89542.03165296 eV  (n_scf = 71, accepted)
ramp step   2: up U = 0.2500 eV  F+E_penalty+E_count = -89541.15747947 eV  (n_scf = 31, accepted)
ramp step   3: up U = 0.5000 eV  F+E_penalty+E_count = -89540.29777756 eV  (n_scf = 31, accepted)
ramp step   4: up U = 1.0000 eV  F+E_penalty+E_count = -89538.61427714 eV  (n_scf = 38, accepted)
ramp step   5: up U = 1.5000 eV  F+E_penalty+E_count = -89536.97140337 eV  (n_scf = 41, accepted)
ramp step   6: up U = 2.2500 eV  F+E_penalty+E_count = -89534.57310623 eV  (n_scf = 47, accepted)
ramp step   7: up U = 3.0000 eV  F+E_penalty+E_count = -89532.24704979 eV  (n_scf = 49, accepted)
ramp step   8: up U = 3.7500 eV  F+E_penalty+E_count = -89529.98921274 eV  (n_scf = 51, accepted)
ramp step   9: up U = 4.5000 eV  F+E_penalty+E_count = -89527.79752576 eV  (n_scf = 53, accepted)
ramp step  10: up U = 4.5500 eV  F+E_penalty+E_count = -89527.65373401 eV  (n_scf = 30, accepted)

The routes to the ground state at that U, polymorph S4. Each is named for its start, which the run is free to leave. The fillings tried have the nominal charge's count of electrons, or one within an electron of it. Where none of them beat the state that the search began with, an element's lowest filling is that state's
route                          E (eV)        gap (eV)  moments (μB)
lowest of all                  -89529.43375  3.025     F |m| 0.00 to 0.31 Co |m| 2.99 to 3.18
each element's lowest filling  -89528.70503  2.409     F |m| 0.00 to 0.31 Co |m| 3.01 to 3.21
Our code's search              -89529.43375  3.025     F |m| 0.00 to 0.31 Co |m| 2.99 to 3.18
U-ramping                      -89527.65373  1.466     F |m| 0.00 to 0.31 Co |m| 0.00 to 3.21

Unlike fillings after relaxation of the cell and atoms in r²SCAN+U+D4, polymorph S4. The spin orders are calculated on filling 2
state      atoms  volume (Å³ an atom)  space group  E (eV)        gap (eV)  moments (μB)
filling 1  52     13.463               P1           -89531.05813  2.395     F |m| 0.00 to 0.31 Co |m| 3.02 to 3.22
filling 2  52     13.463               P1           -89531.05814  2.394     F |m| 0.00 to 0.31 Co |m| 3.02 to 3.22
filling 3  52     12.381               P1           -89526.14061  2.218     Co |m| 0.00 to 0.04

The same in HSE06+D4, polymorph S4
state      E (eV)        gap (eV)  moments (μB)
filling 2  -89397.15004  2.362     F |m| 0.00 to 0.32 Co |m| 1.76 to 3.22
filling 3  -89393.54789  3.143     Co |m| 0.00 to 0.01

The primitive cell to which the supercells and wavevectors below refer, and its spins, polymorph S4
a =   5.2977  -0.0054  -0.0212  (Å; length 5.298)
b =  -0.0420   9.7733  -0.0414  (Å; length 9.773)
c =  -1.3987  -2.7799  13.5386  (Å; length 13.892)
element  fractional position   moment (μB)
Co       0.6802 0.6322 0.3625  +3.22
Co       0.0263 0.3114 0.0914  +3.20
Co       0.9311 0.4397 0.5505  +3.02
Co       0.1757 0.3856 0.3520  +3.17
Co       0.5233 0.0597 0.0888  +3.19
Co       0.6753 0.1257 0.3499  +3.17
Co       0.0326 0.8123 0.0925  +3.20
Co       0.4312 0.1844 0.5497  +3.02
Co       0.1776 0.8849 0.3583  +3.20
Co       0.5286 0.5644 0.0962  +3.20

Collinear spin orders in r²SCAN+U, polymorph S4: the lowest 14 of 32, each against parallel spins in its own supercell (rows of the matrix on the primitive cell)
supercell    spins                 above parallel (meV a primitive cell)  gap (eV)
100/010/001  uuddduuudd            -746.837                               3.04
100/010/001  uuudduuddd            -693.029                               2.99
100/010/001  uddduududu            -617.797                               3.00
100/010/001  ududuudddu            -562.383                               2.94
100/010/001  uuuudduddd            -513.250                               2.92
100/010/001  uuuddudduu            -458.458                               2.77
200/010/001  uddudduuddduudduduuu  -453.062                               2.68
100/010/001  uuduuddudd            -452.255                               2.83
100/010/001  uuddddduuu            -448.914                               2.82
100/010/001  uuddudddud            -448.306                               2.73
100/010/001  uduuududdd            -446.995                               2.83
200/010/001  uudddudddddduuuuduuu  -442.165                               2.79
100/010/001  uududduudu            -436.759                               2.86
100/010/001  udduduuddu            -425.782                               2.75

The order that is called the lowest from here on, polymorph S4
uuddduuudd in 100/010/001

Heisenberg fit, E = −Σ J s·s′ over pairs of unit spins within 8.25 Å, polymorph S4: 32 orders, rms energy 419.862 meV, rms miss of an order that is left out 15.525 meV
pair   distance (Å)  pairs a cell  J (meV)         error (meV)
Co–Co  3.12–3.13     2             -6.963          1.917
Co–Co  3.55–3.68     24            -14.772         0.273
Co–Co  3.83–3.83     2             -4.083          1.618
Co–Co  4.58–4.77     3             -0.665          1.517
Co–Co  4.80–4.98     15            -0.138          0.384
Co–Co  5.16–5.33     16            -0.147          0.322
Co–Co  5.38–5.52     4             not determined
Co–Co  5.60–5.76     6             -0.702          0.587
Co–Co  5.88–6.07     7             not determined
Co–Co  6.09–6.20     5             not determined
Co–Co  6.32–6.34     2             not determined
Co–Co  6.60–6.80     10            not determined
Co–Co  6.85–6.86     2             not determined
Co–Co  7.16–7.34     19            not determined
Co–Co  7.36–7.48     5             not determined
Co–Co  7.63–7.83     31            not determined
Co–Co  7.83–8.01     15            not determined
Co–Co  8.17–8.24     2             not determined

Classical Monte Carlo on the fitted couplings, without anisotropy, polymorph S4. Those that aren't determined keep the damped fit's own values. The order parameter m is the root of the spins' share in their strongest wavevector, and the other columns are the largest cell's. χ is from the net moment's mean square with nothing subtracted, so in a cell with a net moment it grows with the cell
T (K)  m, 480 spins  m, 1280 spins  m, 2880 spins  C (k_B a spin)  χ (μB/T a spin)  net moment / saturation  wavevector
30.2   0.799         0.686          0.677          0.96            0.003            0.003                    0 0 0
40.1   0.797         0.616          0.671          1.21            0.00318          0.004                    0 0 0.25
50     0.769         0.670          0.666          0.99            0.00298          0.004                    0 0 0.25
65.9   0.718         0.662          0.607          1.08            0.00304          0.005                    0 0 0.25
81.4   0.711         0.657          0.563          1.18            0.00294          0.006                    0 0 0
108    0.658         0.546          0.619          1.23            0.00347          0.007                    0 0 0.25
143    0.540         0.468          0.447          1.37            0.00353          0.008                    0 0 0.25
177    0.402         0.332          0.270          1.49            0.00374          0.009                    0 0 0.25
235    0.265         0.179          0.129          0.65            0.00354          0.011                    0 0 0.25
300    0.250         0.162          0.112          0.32            0.00353          0.012                    0 0.167 0
386    0.243         0.156          0.107          0.17            0.00297          0.012                    0 0.333 0.25

Peaks in that Monte Carlo, polymorph S4
spins  peak of m's variance (K)  maximum of smoothed C (K)  its height (k_B a spin)
480    55.22                     154                        1.58
1280   91.6                      177                        1.71
2880   95.46                     165                        1.58
peak of m's variance for 8 sets of couplings drawn from the fit's errors, each cooled through half as many temperatures, 480 spins (K): 31.04, 33.81, 23.9, 38.91, 32.77, 33.5, 38.29, 30.38
their standard deviation (K): 4.74
m at the lowest temperature (2 K), from the smallest cell to the largest: 0.889, 0.785, 0.890
the largest cell's strongest wavevector at the 43 temperatures below the peak: 0 0 0.5 at 22; 0 0 0.25 at 12; 0 0 0 at 9
its highest m there: 0.890
changes of that wavevector where m > 0.7: 19.78–20.0 K, [0.0, 0.0, 0.5] to [0.0, 0.0, 0.25]; 21.23–22.79 K, [0.0, 0.0, 0.25] to [0.0, 0.0, 0.5]; 22.79–26.25 K, [0.0, 0.0, 0.5] to [0.0, 0.0, 0.25]; 26.25–28.18 K, [0.0, 0.0, 0.25] to [0.0, 0.0, 0.0]; 34.84–43.08 K, [0.0, 0.0, 0.0] to [0.0, 0.0, 0.25]

The lowest order after its own relaxation in r²SCAN+U+D4, polymorph S4
state         atoms  volume (Å³ an atom)  space group  E (eV)        gap (eV)  moments (μB)
lowest order  52     13.516               P1           -89531.83794  3.08      F |m| 0.00 to 0.31 Co |m| 3.00 to 3.18



Our DFT code, the lowest of the runs with spin–orbit coupling, polymorph S4. Fully relativistic potentials give this energy a zero of its own.
r²SCAN+U gives a shell that isn't half full too little orbital moment, in an f shell by several times, so its orbital and total moments here are unreliable
Magnetization: |M| = 0.0017 μB,  M = (-0.0007, -0.0002, -0.0015) μB
E sigma→0 (E₀):  -89512.260272 eV
--- Hubbard shell moments (per corrected site; Tr N in electrons; μ in μ_B) ---
  shell 0 (Co): Tr N=6.6126  μ_S=(+3.3193, -0.0004, +0.0001)  μ_L=(+0.0691, -0.0063, +0.0113)  μ=(+3.3884, -0.0066, +0.0114)
  shell 1 (Co): Tr N=6.6116  μ_S=(+3.3194, +0.0003, -0.0000)  μ_L=(+0.0678, +0.0054, -0.0002)  μ=(+3.3872, +0.0057, -0.0003)
  shell 2 (Co): Tr N=6.6831  μ_S=(-3.2581, +0.0000, -0.0002)  μ_L=(-0.0620, -0.0021, -0.0038)  μ=(-3.3201, -0.0021, -0.0039)
  shell 3 (Co): Tr N=6.6313  μ_S=(-3.3088, -0.0000, -0.0002)  μ_L=(-0.0637, -0.0002, -0.0032)  μ=(-3.3725, -0.0002, -0.0034)
  shell 4 (Co): Tr N=6.6148  μ_S=(-3.3157, +0.0001, -0.0002)  μ_L=(-0.0686, +0.0028, -0.0052)  μ=(-3.3844, +0.0029, -0.0053)
  (the other shells' lines are left out)

Our DFT code, high-frequency dielectric tensor by linear response in HSE06, polymorph S4, and the hybrid's share of exact exchange
  2.536    0.011    0.035
  0.011    2.567    0.013
  0.035    0.013    2.501
3 / trace = 3 / 7.604 = 0.395

### Limits

An order is the lowest only among the collinear ones that were tried, and on the one state of the open shells that they started from. Any temperature is for classical spins with fitted couplings. For an open f shell that isn't half filled, those leave out the shell's large anisotropy, and the temperature is no prediction.

## Thermal expansion and heat capacity of polymorph S4

The phonons here are calculated in the learned interatomic potential that was used for the structure search.

A harmonic crystal doesn't expand. A real one does because its frequencies change with strain, so that straining it can lower the phonons' free energy at the cost of some elastic energy. Two routes are taken. The first expands to first order about the static structure, which gives every direction. The second finds the least of the free energy over several volumes, which also gives the bulk modulus against temperature, but it keeps the static shape of the cell at each volume. Neither includes the change of frequency that the phonons' own amplitudes bring.

### Polymorph S4

The structure (P1, 52 atoms) was taken from DFT and relaxed again in the learned potential, since phonons need a structure at rest in the forces that are used. Its volume went from 13.106 to 13.349 Å³ per atom, a change of 1.9%, and the furthest that an atom moved within the cell was 0.183 Å. The conventional cell is then a = 5.260, b = 9.737 and c = 13.883 Å, with α = 101.0°, β = 95.8° and γ = 90.3°.

The force constants come from moving each of the 52 atoms of the primitive cell by ±0.02 Å along three axes, in a supercell of 416 atoms whose shortest repeat is 18.4 Å. On a mesh of 12×6×4 wave vectors, which avoids Γ, the frequencies reach 25.00 THz and average 9.20 THz. As interpolated, the lowest is imaginary, at 0.21i THz, and the 0.00% of the modes that are imaginary or under 0.1 THz are left out of every sum.



The mesh's modes are spread as follows, per atom of the crystal. Each mode is divided among the elements by their shares of its kinetic energy.

| Frequency (THz) | All | F | V | Co |
| --- | --- | --- | --- | --- |
| 0.00 to 0.83 | 0.0144 | 0.0083 | 0.0019 | 0.0042 |
| 0.83 to 1.67 | 0.0905 | 0.0612 | 0.0138 | 0.0156 |
| 1.67 to 2.50 | 0.1214 | 0.0794 | 0.0076 | 0.0343 |
| 2.50 to 3.33 | 0.1616 | 0.1167 | 0.0058 | 0.0391 |
| 3.33 to 4.17 | 0.1819 | 0.1369 | 0.0045 | 0.0405 |
| 4.17 to 5.00 | 0.2142 | 0.1665 | 0.0028 | 0.0450 |
| 5.00 to 5.83 | 0.2059 | 0.1585 | 0.0023 | 0.0452 |
| 5.83 to 6.67 | 0.2082 | 0.1632 | 0.0043 | 0.0407 |
| 6.67 to 7.50 | 0.1910 | 0.1566 | 0.0030 | 0.0313 |
| 7.50 to 8.33 | 0.1563 | 0.1299 | 0.0040 | 0.0223 |
| 8.33 to 9.17 | 0.1604 | 0.1320 | 0.0066 | 0.0217 |
| 9.17 to 10.00 | 0.2475 | 0.2077 | 0.0136 | 0.0261 |
| 10.00 to 10.83 | 0.1226 | 0.0909 | 0.0029 | 0.0288 |
| 10.83 to 11.67 | 0.1027 | 0.0643 | 0.0012 | 0.0371 |
| 11.67 to 12.50 | 0.0971 | 0.0527 | 0.0004 | 0.0440 |
| 12.50 to 13.33 | 0.0831 | 0.0566 | 0.0002 | 0.0263 |
| 13.33 to 14.17 | 0.0621 | 0.0515 | 0.0002 | 0.0104 |
| 14.17 to 15.00 | 0.0984 | 0.0840 | 0.0001 | 0.0143 |
| 15.00 to 15.83 | 0.0849 | 0.0686 | 0.0001 | 0.0162 |
| 15.83 to 16.67 | 0.0310 | 0.0249 | 0.0000 | 0.0060 |
| 16.67 to 17.50 | 0.0475 | 0.0411 | 0.0000 | 0.0064 |
| 17.50 to 18.33 | 0.0467 | 0.0414 | 0.0000 | 0.0053 |
| 18.33 to 19.17 | 0.0487 | 0.0444 | 0.0000 | 0.0043 |
| 19.17 to 20.00 | 0.0294 | 0.0274 | 0.0000 | 0.0019 |
| 20.83 to 21.67 | 0.0385 | 0.0363 | 0.0019 | 0.0003 |
| 21.67 to 22.50 | 0.0385 | 0.0294 | 0.0002 | 0.0088 |
| 22.50 to 23.33 | 0.0176 | 0.0122 | 0.0053 | 0.0001 |
| 23.33 to 24.17 | 0.0653 | 0.0456 | 0.0193 | 0.0004 |
| 24.17 to 25.00 | 0.0325 | 0.0190 | 0.0132 | 0.0002 |

#### Heat capacity and entropy

With x = hν/kT, a mode adds k·x²eˣ/(eˣ − 1)² to the heat capacity, k[x/(eˣ − 1) − ln(1 − e⁻ˣ)] to the entropy, and hν/2 + kT ln(1 − e⁻ˣ) to the free energy. These are averaged over the mesh, and given per atom. The mean square frequency is 116.95 THz², which corresponds to a Debye temperature of (h/k)·√(5⟨ν²⟩/3) = 670 K.

| T (K) | Free energy (meV) | Energy (meV) | Entropy (k) | Cv (k) | Cv (J/(g K)) |
| --- | --- | --- | --- | --- | --- |
| 0 | 57.06 | 57.06 | 0.0000 | 0.0000 | 0.0000 |
| 30 | 56.99 | 57.22 | 0.0896 | 0.1901 | 0.0567 |
| 40 | 56.88 | 57.44 | 0.1614 | 0.3179 | 0.0947 |
| 50 | 56.70 | 57.77 | 0.2473 | 0.4588 | 0.1367 |
| 75 | 55.90 | 59.15 | 0.5024 | 0.8226 | 0.2451 |
| 100 | 54.52 | 61.29 | 0.7859 | 1.1567 | 0.3446 |
| 125 | 52.51 | 64.10 | 1.0756 | 1.4418 | 0.4296 |
| 150 | 49.89 | 67.47 | 1.3600 | 1.6785 | 0.5001 |
| 200 | 42.86 | 75.52 | 1.8949 | 2.0337 | 0.6059 |
| 250 | 33.64 | 84.83 | 2.3763 | 2.2755 | 0.6780 |
| 300 | 22.45 | 95.02 | 2.8069 | 2.4432 | 0.7279 |
| 350 | 9.51 | 105.81 | 3.1930 | 2.5620 | 0.7633 |
| 400 | −5.01 | 117.05 | 3.5410 | 2.6482 | 0.7890 |
| 450 | −20.95 | 128.60 | 3.8568 | 2.7123 | 0.8081 |
| 500 | −38.20 | 140.40 | 4.1452 | 2.7609 | 0.8226 |
| 600 | −76.18 | 164.50 | 4.6550 | 2.8281 | 0.8426 |
| 700 | −118.23 | 189.07 | 5.0944 | 2.8709 | 0.8553 |
| 800 | −163.82 | 213.94 | 5.4797 | 2.8997 | 0.8639 |
| 900 | −212.55 | 239.02 | 5.8225 | 2.9199 | 0.8699 |
| 1000 | −264.07 | 264.25 | 6.1309 | 2.9346 | 0.8743 |

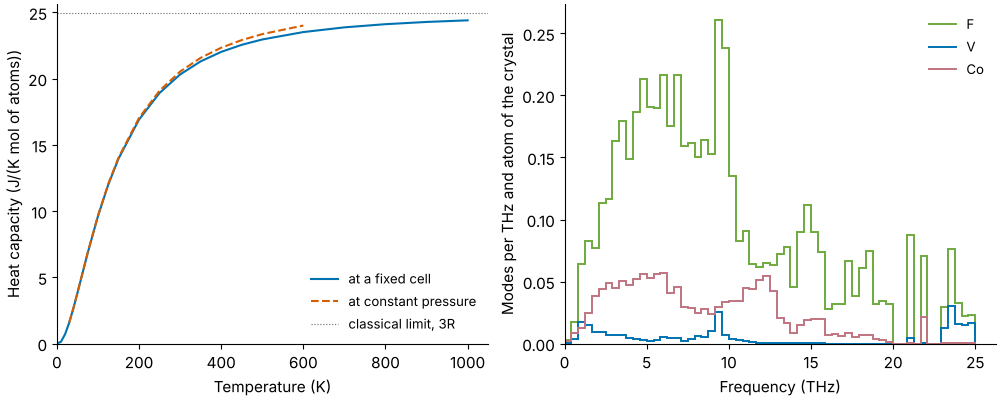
The lattice's heat capacity in S4 (left), and the density of the phonons from which it comes, divided among the elements by their shares of each mode's kinetic energy (right). The curve at constant pressure ends before the strain from warming passes 1.7% in the mean or 3% in one direction.

#### Stiffness

The cell was strained by ±0.6% in each of the six Voigt directions, with shears as engineering strains, and its atoms were relaxed each time. x, y and z are the Cartesian axes in which the conventional cell's unit vectors are a = (1.000, −0.001, −0.003), b = (−0.004, 1.000, 0.002), c = (−0.099, −0.193, 0.976). Stresses are in GPa, and positive in tension.

| Strain | xx | yy | zz | yz | xz | xy | Energy (meV/atom) | Largest shift (Å) |
| --- | --- | --- | --- | --- | --- | --- | --- | --- |
| +xx | 0.403 | 0.144 | 0.026 | 0.002 | 0.003 | 0.016 | 0.103 | 0.022 |
| −xx | −0.410 | −0.154 | −0.027 | −0.002 | −0.004 | −0.015 | 0.104 | 0.022 |
| +yy | 0.145 | 0.372 | 0.030 | 0.002 | −0.003 | 0.019 | 0.095 | 0.021 |
| −yy | −0.154 | −0.384 | −0.033 | −0.002 | 0.004 | −0.019 | 0.097 | 0.021 |
| +zz | 0.024 | 0.029 | 0.140 | −0.007 | −0.014 | 0.011 | 0.038 | 0.040 |
| −zz | −0.029 | −0.034 | −0.168 | 0.010 | 0.017 | −0.013 | 0.042 | 0.040 |
| +yz | 0.002 | 0.001 | −0.011 | 0.055 | −0.004 | −0.003 | 0.015 | 0.024 |
| −yz | −0.002 | −0.002 | 0.007 | −0.054 | 0.005 | 0.003 | 0.015 | 0.024 |
| +xz | 0.003 | −0.004 | −0.017 | −0.005 | 0.028 | −0.001 | 0.009 | 0.036 |
| −xz | −0.004 | 0.003 | 0.013 | 0.004 | −0.032 | 0.001 | 0.010 | 0.034 |
| +xy | 0.014 | 0.018 | 0.013 | −0.003 | −0.002 | 0.327 | 0.083 | 0.014 |
| −xy | −0.017 | −0.019 | −0.012 | 0.004 | 0.001 | −0.327 | 0.083 | 0.014 |

Each column of the stiffness is the difference between two such stresses over 0.012. So C₁₁ = (0.403 − (−0.410))/0.012 = 67.8 GPa. Making the matrix symmetric and giving it the relaxed structure's symmetry changes no entry by more than 0.1 GPa.

| C (GPa) | xx | yy | zz | yz | xz | xy |
| --- | --- | --- | --- | --- | --- | --- |
| xx | 67.8 | 24.9 | 4.4 | 0.3 | 0.6 | 2.6 |
| yy | 24.9 | 63.0 | 5.3 | 0.3 | −0.5 | 3.1 |
| zz | 4.4 | 5.3 | 25.6 | −1.4 | −2.5 | 2.0 |
| yz | 0.3 | 0.3 | −1.4 | 9.1 | −0.8 | −0.5 |
| xz | 0.6 | −0.5 | −2.5 | −0.8 | 5.0 | −0.2 |
| xy | 2.6 | 3.1 | 2.0 | −0.5 | −0.2 | 54.5 |

Its least eigenvalue is 4.5 GPa, so it resists every strain. Its inverse is the compliance S, and one over the sum of S's upper left nine entries is the static bulk modulus under even pressure, 17.8 GPa.

#### Grüneisen parameters

The force constants were calculated again in each of the twelve strained cells. A mode with eigenvector e and angular frequency ω then has γᵢ = −⟨e|∂D/∂εᵢ|e⟩/(2ω²) = −∂ln ω/∂εᵢ, where D is the dynamical matrix, and its volume parameter is the mean of γ along x, y and z. The optical modes at Γ are these. Modes within 0.005 THz share their mean. No separate long-range electric term is added to the phonons, so the splitting of longitudinal from transverse optical modes is missing at Γ and rough near it.

| Mode | THz | Mostly | γ xx | γ yy | γ zz | γ volume |
| --- | --- | --- | --- | --- | --- | --- |
| 4 | 1.13 | F 66% | 1.35 | 2.11 | 2.01 | 1.82 |
| 5 | 1.23 | F 67% | −0.27 | 1.38 | 3.74 | 1.62 |
| 6 | 1.33 | F 67% | 0.36 | 3.08 | 5.08 | 2.84 |
| 7 | 1.39 | F 59% | 0.17 | 2.14 | 0.71 | 1.01 |
| 8 | 1.62 | F 73% | 0.00 | 1.35 | 2.18 | 1.18 |
| 9 | 1.85 | F 65% | −0.80 | 0.95 | 1.40 | 0.52 |
| 10 | 2.08 | F 60% | −0.90 | 1.32 | 1.93 | 0.78 |
| 11 | 2.17 | F 62% | −1.14 | 2.30 | 1.71 | 0.96 |
| 12 | 2.30 | F 67% | −0.61 | 1.04 | 1.45 | 0.63 |
| 13 | 2.43 | F 72% | −0.22 | 1.47 | 2.12 | 1.12 |
| 14 | 2.56 | F 69% | 1.04 | 0.82 | 1.25 | 1.04 |
| 15 | 2.73 | F 73% | −0.30 | 0.51 | 0.87 | 0.36 |
| 16 | 2.90 | F 70% | 0.37 | 1.25 | 3.05 | 1.56 |
| 17 | 2.98 | F 78% | −0.61 | 0.14 | 0.57 | 0.03 |
| 18 | 3.07 | F 78% | 0.33 | 1.48 | 1.34 | 1.05 |
| 19 | 3.12 | F 82% | 0.55 | 1.73 | 1.77 | 1.35 |
| 20 | 3.31 | F 86% | −1.74 | 0.55 | 1.22 | 0.01 |
| 21 | 3.32 | F 86% | 1.20 | 2.00 | 1.50 | 1.56 |
| 22 | 3.34 | F 75% | 1.01 | 1.37 | 0.45 | 0.94 |
| 23 | 3.49 | F 84% | 1.16 | 1.93 | 0.75 | 1.28 |
| 24 | 3.57 | F 83% | 0.73 | 1.70 | 1.81 | 1.41 |
| 25 | 3.68 | F 80% | −0.93 | 0.13 | 0.44 | −0.12 |
| 26 | 3.71 | F 81% | 0.18 | 0.83 | 0.60 | 0.54 |
| 27 | 3.72 | F 79% | 0.44 | 1.17 | 1.10 | 0.90 |
| 28 | 3.86 | F 73% | 1.02 | 0.99 | 0.75 | 0.92 |
| 29 | 3.94 | F 76% | 0.30 | 0.99 | 1.16 | 0.82 |
| 30 | 4.05 | F 70% | 1.30 | 1.33 | 0.44 | 1.03 |
| 31 | 4.18 | F 91% | 1.69 | 2.21 | 0.39 | 1.43 |
| 32 | 4.29 | F 84% | 0.85 | 1.07 | 0.48 | 0.80 |
| 33 | 4.43 | F 83% | −0.81 | −0.12 | 0.18 | −0.25 |
| 34 | 4.49 | F 80% | 0.32 | 0.60 | 0.85 | 0.59 |
| 35 | 4.54 | F 74% | 0.49 | 0.80 | 0.71 | 0.66 |
| 36 | 4.59 | F 73% | −0.65 | −0.06 | 0.52 | −0.06 |
| 37 | 4.61 | F 80% | −0.04 | 0.43 | 0.66 | 0.35 |
| 38 | 4.70 | F 69% | 0.48 | 0.69 | 0.28 | 0.48 |
| 39 | 4.83 | F 85% | 0.49 | 1.57 | 0.08 | 0.72 |
| 40 | 4.88 | F 81% | 0.06 | 0.87 | 0.19 | 0.37 |
| 41 | 4.99 | F 84% | 0.62 | 0.98 | 0.11 | 0.57 |
| 42 | 5.00 | F 87% | 0.38 | 1.25 | 0.21 | 0.61 |
| 43 | 5.18 | F 73% | −0.36 | 0.96 | 0.33 | 0.31 |
| 44 | 5.21 | F 83% | 0.44 | −0.50 | 0.19 | 0.04 |
| 45 | 5.24 | F 69% | 0.38 | 0.40 | 0.36 | 0.38 |
| 46 | 5.34 | F 79% | 0.08 | 0.52 | 0.52 | 0.37 |
| 47 | 5.45 | F 77% | 0.15 | 0.43 | 0.20 | 0.26 |
| 48 | 5.50 | F 77% | 0.07 | 0.48 | 0.23 | 0.26 |
| 49 | 5.57 | F 78% | −0.62 | 0.52 | 0.43 | 0.11 |
| 50 | 5.76 | F 83% | −0.80 | 0.52 | 0.10 | −0.06 |
| 51 | 5.85 | F 80% | −1.26 | −0.12 | 0.30 | −0.36 |
| 52 | 5.88 | F 77% | −0.26 | 0.30 | 0.22 | 0.09 |
| 53 | 5.91 | F 81% | −0.35 | 0.40 | 0.30 | 0.12 |
| 54 | 5.99 | F 77% | −0.20 | 0.15 | 0.02 | −0.01 |
| 55 | 6.12 | F 73% | 0.18 | 0.24 | 0.17 | 0.20 |
| 56 | 6.16 | F 74% | −0.85 | −0.12 | 0.15 | −0.27 |
| 57 | 6.20 | F 76% | 0.60 | 0.60 | 0.05 | 0.42 |
| 58 | 6.24 | F 81% | −0.02 | 0.14 | 0.41 | 0.18 |
| 59 | 6.30 | F 67% | −0.21 | 0.14 | 0.00 | −0.02 |
| 60 | 6.43 | F 74% | −0.11 | 0.97 | −0.07 | 0.27 |
| 61 | 6.54 | F 83% | −2.47 | 0.04 | −0.50 | −0.98 |
| 62 | 6.61 | F 74% | −0.58 | 0.10 | 0.10 | −0.13 |
| 63 | 6.65 | F 82% | −0.10 | 0.49 | 0.09 | 0.16 |
| 64 | 6.76 | F 86% | −1.46 | −0.01 | −0.34 | −0.60 |
| 65 | 6.88 | F 75% | 0.36 | 0.80 | 0.18 | 0.45 |
| 66 | 6.91 | F 70% | −0.24 | 0.53 | 0.17 | 0.15 |
| 67 | 6.95 | F 78% | 0.36 | 0.67 | 0.27 | 0.43 |
| 68 | 7.09 | F 89% | −0.09 | 0.71 | 0.48 | 0.37 |
| 69 | 7.18 | F 84% | 0.04 | 0.66 | 0.28 | 0.32 |
| 70 | 7.24 | F 83% | −0.93 | 0.57 | −0.24 | −0.20 |
| 71 | 7.35 | F 77% | 0.11 | 0.36 | 0.26 | 0.24 |
| 72 | 7.44 | F 84% | 0.19 | 0.33 | 0.29 | 0.27 |
| 73 | 7.52 | F 78% | −0.06 | 0.17 | 0.19 | 0.10 |
| 74 | 7.61 | F 85% | 0.78 | 0.87 | 0.23 | 0.63 |
| 75 | 7.68 | F 81% | 0.10 | 0.41 | −0.05 | 0.16 |
| 76 | 7.74 | F 81% | 0.70 | 0.58 | 0.27 | 0.52 |
| 77 | 7.99 | F 78% | −0.17 | 0.52 | −0.04 | 0.10 |
| 78 | 8.01 | F 81% | −0.61 | 0.44 | 0.07 | −0.03 |
| 79 | 8.03 | F 74% | −0.06 | 0.41 | 0.14 | 0.16 |
| 80 | 8.14 | F 82% | −1.87 | 0.08 | −0.36 | −0.72 |
| 81 | 8.31 | F 84% | 0.36 | 0.23 | 0.10 | 0.23 |
| 82 | 8.42 | F 83% | 0.05 | 0.51 | 0.10 | 0.22 |
| 83 | 8.52 | F 90% | 0.30 | 0.56 | 0.31 | 0.39 |
| 84 | 8.65 | F 80% | 0.05 | 0.41 | 0.02 | 0.16 |
| 85 | 8.73 | F 78% | 0.01 | 0.35 | 0.03 | 0.13 |
| 86 | 8.92 | F 76% | 0.32 | 0.36 | 0.10 | 0.26 |
| 87 | 8.99 | F 72% | 0.26 | 0.33 | 0.12 | 0.24 |
| 88 | 9.13 | F 78% | 0.28 | 0.22 | −0.04 | 0.15 |
| 89 | 9.18 | F 80% | 0.25 | 0.24 | −0.04 | 0.15 |
| 90 | 9.23 | F 78% | −0.29 | 0.40 | −0.05 | 0.02 |
| 91 | 9.26 | F 82% | 0.16 | 0.10 | 0.11 | 0.13 |
| 92 | 9.28 | F 92% | 0.56 | 0.58 | 0.02 | 0.39 |
| 93 | 9.35 | F 83% | 0.80 | 0.76 | 0.12 | 0.56 |
| 94 | 9.44 | F 83% | 0.45 | 0.54 | 0.16 | 0.39 |
| 95 | 9.48 | F 82% | 0.84 | 0.79 | 0.16 | 0.60 |
| 96 | 9.52 | F 74% | 0.32 | 0.30 | 0.12 | 0.25 |
| 97 | 9.57 | F 85% | 0.27 | 0.04 | 0.21 | 0.17 |
| 98 | 9.60 | F 84% | 0.24 | 0.28 | 0.00 | 0.17 |
| 99 | 9.72 | F 93% | −0.01 | 0.31 | 0.17 | 0.16 |
| 100 | 9.80 | F 89% | 1.10 | 0.86 | 0.14 | 0.70 |
| 101 | 9.90 | F 73% | 1.03 | 0.77 | 0.11 | 0.63 |
| 102 | 10.03 | F 78% | 1.02 | 0.73 | 0.00 | 0.58 |
| 103 | 10.09 | F 77% | 0.96 | 0.77 | 0.29 | 0.67 |
| 104 | 10.17 | F 75% | 0.65 | 0.78 | 0.02 | 0.49 |
| 105 | 10.33 | F 74% | 0.89 | 0.69 | 0.29 | 0.62 |
| 106 | 10.38 | F 75% | 0.52 | 0.46 | 0.25 | 0.41 |
| 107 | 10.50 | F 72% | 0.84 | 0.56 | 0.11 | 0.51 |
| 108 | 10.71 | F 69% | 1.08 | 0.93 | 0.35 | 0.78 |
| 109 | 10.80 | F 67% | 0.71 | 0.63 | 0.22 | 0.52 |
| 110 | 11.02 | F 87% | 0.05 | 0.11 | 0.54 | 0.23 |
| 111 | 11.08 | F 69% | 0.46 | 0.65 | 0.15 | 0.42 |
| 112 | 11.22 | F 62% | 0.48 | 0.54 | 0.11 | 0.38 |
| 113 | 11.38 | F 65% | 0.60 | 0.45 | 0.19 | 0.41 |
| 114 | 11.46 | F 61% | 0.85 | 0.74 | 0.13 | 0.57 |
| 115 | 11.77 | Co 60% | 1.03 | 1.29 | −0.01 | 0.77 |
| 116 | 11.86 | F 58% | 0.81 | 0.59 | 0.15 | 0.51 |
| 117 | 12.00 | F 51% | 2.06 | 1.04 | 0.07 | 1.06 |
| 118 | 12.21 | Co 67% | 1.75 | 1.44 | 0.01 | 1.07 |
| 119 | 12.34 | F 73% | −0.47 | 0.22 | 0.59 | 0.11 |
| 120 | 12.66 | F 73% | −0.19 | 0.16 | 0.22 | 0.07 |
| 121 | 12.78 | F 52% | 1.29 | 0.93 | 0.01 | 0.74 |
| 122 | 13.01 | F 79% | 0.14 | 0.54 | −0.04 | 0.22 |
| 123 | 13.14 | F 80% | 0.13 | 0.44 | 0.06 | 0.21 |
| 124 | 13.48 | F 82% | −0.05 | 0.30 | 0.22 | 0.15 |
| 125 | 13.52 | F 83% | −0.57 | 0.29 | −0.01 | −0.10 |
| 126 | 14.23 | F 86% | 0.15 | 0.37 | 0.23 | 0.25 |
| 127 | 14.43 | F 86% | 0.02 | 0.53 | 0.12 | 0.22 |
| 128 | 14.64 | F 87% | −0.55 | 0.44 | 0.37 | 0.09 |
| 129 | 14.70 | F 88% | 0.78 | 0.67 | 0.16 | 0.54 |
| 130 | 14.79 | F 86% | 0.57 | 0.42 | 0.17 | 0.39 |
| 131 | 14.89 | F 79% | −0.55 | 0.14 | 0.25 | −0.05 |
| 132 | 14.92 | F 86% | 0.37 | 0.54 | 0.09 | 0.33 |
| 133 | 15.16 | F 84% | −0.46 | −0.12 | 0.18 | −0.13 |
| 134 | 15.37 | F 82% | 0.35 | 0.52 | −0.12 | 0.25 |
| 135 | 15.71 | F 76% | −0.24 | −0.02 | 0.47 | 0.07 |
| 136 | 15.79 | F 92% | −0.24 | 0.03 | 0.23 | 0.01 |
| 137 | 16.06 | F 83% | 0.11 | 0.61 | −0.24 | 0.16 |
| 138 | 16.44 | F 81% | −0.08 | −0.05 | 0.33 | 0.06 |
| 139 | 17.41 | F 87% | 0.74 | 0.43 | 0.04 | 0.40 |
| 140 | 17.56 | F 87% | 0.20 | 0.14 | 0.25 | 0.20 |
| 141 | 17.62 | F 78% | −0.26 | 0.01 | 0.30 | 0.02 |
| 142 | 18.48 | F 91% | 0.38 | 0.24 | 0.06 | 0.22 |
| 143 | 18.51 | F 94% | 0.31 | 0.25 | 0.05 | 0.21 |
| 144 | 19.13 | F 88% | 0.07 | −0.05 | −0.05 | −0.01 |
| 145 | 19.42 | F 90% | 0.02 | 0.10 | −0.04 | 0.03 |
| 146 | 19.77 | F 98% | −0.10 | 0.02 | −0.03 | −0.04 |
| 147 | 20.98 | F 95% | 0.01 | 0.12 | 0.07 | 0.07 |
| 148 | 21.01 | F 95% | 0.00 | 0.06 | 0.19 | 0.09 |
| 149 | 21.71 | F 77% | 0.10 | 0.11 | 0.10 | 0.10 |
| 150 | 22.10 | F 76% | 0.12 | 0.11 | 0.15 | 0.13 |
| 151 | 23.11 | F 64% | 0.04 | −0.07 | 0.09 | 0.02 |
| 152 | 23.32 | F 68% | 0.01 | 0.07 | 0.16 | 0.08 |
| 153 | 23.43 | F 72% | −0.01 | 0.01 | 0.11 | 0.04 |
| 154 | 23.61 | F 67% | −0.04 | 0.11 | 0.11 | 0.06 |
| 155 | 23.86 | F 72% | −0.01 | 0.03 | 0.07 | 0.03 |
| 156 | 25.01 | F 57% | 0.06 | 0.12 | 0.06 | 0.08 |

Over the whole mesh, with the branches numbered by frequency at each wave vector:

| Branch | Range (THz) | Mean γ | Its standard deviation | Heat capacity at 300 K (k) | Mostly |
| --- | --- | --- | --- | --- | --- |
| 1 | 0.21i to 1.06 | 2.35 | 1.54 | 0.992 | F 61% |
| 2 | 0.28 to 1.22 | 2.01 | 0.87 | 0.998 | F 68% |
| 3 | 0.59 to 1.35 | 2.01 | 0.82 | 0.997 | F 69% |
| 4 | 0.98 to 1.59 | 1.12 | 0.66 | 0.996 | F 70% |
| 5 | 1.16 to 1.91 | 1.10 | 0.61 | 0.995 | F 63% |
| 6 | 1.30 to 2.03 | 1.24 | 0.50 | 0.994 | F 62% |
| 7 | 1.42 to 2.13 | 1.19 | 0.36 | 0.993 | F 62% |
| 8 | 1.62 to 2.19 | 1.07 | 0.40 | 0.992 | F 63% |
| 9 | 1.70 to 2.35 | 0.94 | 0.25 | 0.991 | F 66% |
| 10 | 2.04 to 2.45 | 1.08 | 0.23 | 0.989 | F 67% |
| 11 | 2.16 to 2.53 | 0.98 | 0.24 | 0.988 | F 73% |
| 12 | 2.26 to 2.72 | 0.88 | 0.24 | 0.987 | F 65% |
| 13 | 2.37 to 2.83 | 0.84 | 0.27 | 0.986 | F 67% |
| 14 | 2.51 to 2.91 | 0.79 | 0.22 | 0.985 | F 64% |
| 15 | 2.65 to 3.04 | 0.47 | 0.33 | 0.983 | F 70% |
| 16 | 2.75 to 3.12 | 0.54 | 0.31 | 0.982 | F 72% |
| 17 | 2.80 to 3.17 | 0.63 | 0.27 | 0.981 | F 73% |
| 18 | 2.92 to 3.23 | 0.82 | 0.29 | 0.980 | F 77% |
| 19 | 2.96 to 3.34 | 0.75 | 0.36 | 0.979 | F 77% |
| 20 | 3.11 to 3.45 | 0.76 | 0.30 | 0.977 | F 76% |
| 21 | 3.19 to 3.55 | 0.75 | 0.26 | 0.976 | F 76% |
| 22 | 3.24 to 3.63 | 0.76 | 0.21 | 0.975 | F 77% |
| 23 | 3.34 to 3.71 | 0.68 | 0.25 | 0.974 | F 75% |
| 24 | 3.39 to 3.76 | 0.67 | 0.26 | 0.973 | F 76% |
| 25 | 3.49 to 3.87 | 0.72 | 0.21 | 0.971 | F 76% |
| 26 | 3.55 to 3.95 | 0.71 | 0.24 | 0.970 | F 75% |
| 27 | 3.66 to 4.07 | 0.60 | 0.22 | 0.969 | F 74% |
| 28 | 3.71 to 4.10 | 0.60 | 0.21 | 0.968 | F 74% |
| 29 | 3.79 to 4.18 | 0.76 | 0.22 | 0.966 | F 76% |
| 30 | 3.99 to 4.27 | 0.64 | 0.25 | 0.964 | F 77% |
| 31 | 4.12 to 4.32 | 0.62 | 0.36 | 0.963 | F 78% |
| 32 | 4.22 to 4.38 | 0.55 | 0.27 | 0.961 | F 78% |
| 33 | 4.33 to 4.49 | 0.42 | 0.22 | 0.959 | F 78% |
| 34 | 4.40 to 4.56 | 0.41 | 0.17 | 0.958 | F 76% |
| 35 | 4.47 to 4.64 | 0.39 | 0.14 | 0.957 | F 76% |
| 36 | 4.56 to 4.69 | 0.45 | 0.16 | 0.956 | F 76% |
| 37 | 4.63 to 4.79 | 0.43 | 0.16 | 0.954 | F 79% |
| 38 | 4.69 to 4.85 | 0.43 | 0.11 | 0.953 | F 76% |
| 39 | 4.76 to 4.90 | 0.49 | 0.14 | 0.952 | F 78% |
| 40 | 4.85 to 4.94 | 0.42 | 0.12 | 0.950 | F 80% |
| 41 | 4.92 to 5.05 | 0.32 | 0.12 | 0.949 | F 82% |
| 42 | 4.99 to 5.18 | 0.37 | 0.16 | 0.947 | F 78% |
| 43 | 5.06 to 5.23 | 0.33 | 0.08 | 0.946 | F 77% |
| 44 | 5.14 to 5.29 | 0.30 | 0.14 | 0.944 | F 78% |
| 45 | 5.23 to 5.34 | 0.13 | 0.20 | 0.943 | F 78% |
| 46 | 5.28 to 5.49 | 0.24 | 0.12 | 0.941 | F 77% |
| 47 | 5.36 to 5.54 | 0.12 | 0.13 | 0.939 | F 76% |
| 48 | 5.45 to 5.63 | 0.21 | 0.12 | 0.938 | F 76% |
| 49 | 5.51 to 5.67 | 0.13 | 0.15 | 0.936 | F 77% |
| 50 | 5.59 to 5.76 | 0.07 | 0.19 | 0.934 | F 76% |
| 51 | 5.69 to 5.86 | 0.06 | 0.18 | 0.932 | F 75% |
| 52 | 5.77 to 5.90 | 0.14 | 0.14 | 0.930 | F 78% |
| 53 | 5.80 to 5.95 | 0.15 | 0.12 | 0.929 | F 77% |
| 54 | 5.91 to 6.02 | 0.11 | 0.12 | 0.927 | F 77% |
| 55 | 5.94 to 6.14 | 0.16 | 0.09 | 0.925 | F 78% |
| 56 | 6.07 to 6.17 | 0.11 | 0.09 | 0.924 | F 77% |
| 57 | 6.13 to 6.24 | 0.00 | 0.13 | 0.922 | F 77% |
| 58 | 6.19 to 6.31 | 0.08 | 0.10 | 0.921 | F 80% |
| 59 | 6.24 to 6.38 | 0.05 | 0.12 | 0.919 | F 80% |
| 60 | 6.36 to 6.51 | 0.05 | 0.17 | 0.917 | F 79% |
| 61 | 6.44 to 6.62 | 0.15 | 0.18 | 0.914 | F 79% |
| 62 | 6.51 to 6.70 | 0.15 | 0.22 | 0.912 | F 80% |
| 63 | 6.62 to 6.75 | 0.26 | 0.14 | 0.910 | F 80% |
| 64 | 6.68 to 6.83 | 0.21 | 0.17 | 0.908 | F 80% |
| 65 | 6.77 to 6.89 | 0.25 | 0.10 | 0.906 | F 80% |
| 66 | 6.83 to 6.94 | 0.25 | 0.09 | 0.905 | F 79% |
| 67 | 6.91 to 7.00 | 0.27 | 0.09 | 0.903 | F 83% |
| 68 | 6.99 to 7.11 | 0.30 | 0.09 | 0.901 | F 84% |
| 69 | 7.03 to 7.21 | 0.24 | 0.13 | 0.899 | F 84% |
| 70 | 7.09 to 7.31 | 0.23 | 0.15 | 0.897 | F 83% |
| 71 | 7.16 to 7.40 | 0.27 | 0.17 | 0.894 | F 82% |
| 72 | 7.28 to 7.51 | 0.33 | 0.17 | 0.891 | F 84% |
| 73 | 7.40 to 7.61 | 0.31 | 0.12 | 0.888 | F 82% |
| 74 | 7.50 to 7.70 | 0.30 | 0.14 | 0.885 | F 84% |
| 75 | 7.65 to 7.78 | 0.28 | 0.14 | 0.882 | F 84% |
| 76 | 7.72 to 7.90 | 0.20 | 0.12 | 0.879 | F 84% |
| 77 | 7.83 to 7.99 | 0.19 | 0.09 | 0.877 | F 82% |
| 78 | 7.92 to 8.11 | 0.31 | 0.14 | 0.873 | F 82% |
| 79 | 8.03 to 8.26 | 0.30 | 0.17 | 0.870 | F 84% |
| 80 | 8.11 to 8.35 | 0.24 | 0.29 | 0.867 | F 83% |
| 81 | 8.23 to 8.52 | 0.34 | 0.14 | 0.863 | F 83% |
| 82 | 8.37 to 8.58 | 0.31 | 0.11 | 0.860 | F 84% |
| 83 | 8.47 to 8.67 | 0.36 | 0.17 | 0.858 | F 83% |
| 84 | 8.53 to 8.76 | 0.29 | 0.18 | 0.855 | F 83% |
| 85 | 8.58 to 8.83 | 0.31 | 0.16 | 0.852 | F 84% |
| 86 | 8.73 to 8.96 | 0.31 | 0.10 | 0.848 | F 81% |
| 87 | 8.86 to 9.07 | 0.27 | 0.10 | 0.845 | F 81% |
| 88 | 8.94 to 9.15 | 0.23 | 0.11 | 0.842 | F 82% |
| 89 | 9.06 to 9.26 | 0.24 | 0.10 | 0.839 | F 80% |
| 90 | 9.15 to 9.28 | 0.20 | 0.08 | 0.837 | F 82% |
| 91 | 9.21 to 9.34 | 0.18 | 0.06 | 0.835 | F 83% |
| 92 | 9.26 to 9.41 | 0.25 | 0.09 | 0.834 | F 84% |
| 93 | 9.30 to 9.46 | 0.24 | 0.09 | 0.832 | F 82% |
| 94 | 9.33 to 9.53 | 0.24 | 0.10 | 0.830 | F 82% |
| 95 | 9.45 to 9.60 | 0.27 | 0.11 | 0.827 | F 83% |
| 96 | 9.49 to 9.65 | 0.28 | 0.09 | 0.825 | F 83% |
| 97 | 9.53 to 9.72 | 0.28 | 0.11 | 0.823 | F 86% |
| 98 | 9.62 to 9.76 | 0.21 | 0.07 | 0.821 | F 87% |
| 99 | 9.69 to 9.85 | 0.27 | 0.09 | 0.819 | F 87% |
| 100 | 9.77 to 9.92 | 0.29 | 0.12 | 0.817 | F 85% |
| 101 | 9.84 to 10.00 | 0.31 | 0.12 | 0.814 | F 85% |
| 102 | 9.91 to 10.12 | 0.33 | 0.11 | 0.811 | F 82% |
| 103 | 10.00 to 10.17 | 0.33 | 0.11 | 0.809 | F 81% |
| 104 | 10.08 to 10.31 | 0.28 | 0.12 | 0.805 | F 76% |
| 105 | 10.25 to 10.43 | 0.26 | 0.15 | 0.801 | F 76% |
| 106 | 10.30 to 10.57 | 0.29 | 0.09 | 0.797 | F 72% |
| 107 | 10.43 to 10.82 | 0.43 | 0.15 | 0.791 | F 70% |
| 108 | 10.54 to 10.89 | 0.40 | 0.15 | 0.786 | F 67% |
| 109 | 10.75 to 11.11 | 0.55 | 0.12 | 0.780 | F 65% |
| 110 | 10.87 to 11.17 | 0.47 | 0.14 | 0.776 | F 66% |
| 111 | 11.04 to 11.48 | 0.54 | 0.20 | 0.770 | F 64% |
| 112 | 11.14 to 11.68 | 0.63 | 0.19 | 0.765 | F 60% |
| 113 | 11.36 to 11.84 | 0.63 | 0.18 | 0.758 | F 59% |
| 114 | 11.45 to 11.97 | 0.63 | 0.19 | 0.753 | F 56% |
| 115 | 11.75 to 12.21 | 0.80 | 0.17 | 0.745 | F 52% |
| 116 | 11.82 to 12.29 | 0.73 | 0.13 | 0.741 | F 55% |
| 117 | 11.92 to 12.38 | 0.75 | 0.16 | 0.737 | F 53% |
| 118 | 12.13 to 12.53 | 0.69 | 0.21 | 0.731 | F 51% |
| 119 | 12.36 to 12.73 | 0.51 | 0.25 | 0.723 | F 60% |
| 120 | 12.49 to 12.84 | 0.55 | 0.21 | 0.717 | F 60% |
| 121 | 12.64 to 13.08 | 0.40 | 0.15 | 0.711 | F 68% |
| 122 | 12.92 to 13.31 | 0.20 | 0.06 | 0.702 | F 77% |
| 123 | 13.13 to 13.48 | 0.23 | 0.09 | 0.695 | F 79% |
| 124 | 13.40 to 13.69 | 0.15 | 0.13 | 0.687 | F 83% |
| 125 | 13.49 to 13.83 | 0.12 | 0.16 | 0.681 | F 84% |
| 126 | 13.76 to 14.24 | 0.28 | 0.12 | 0.670 | F 85% |
| 127 | 14.19 to 14.43 | 0.38 | 0.18 | 0.658 | F 85% |
| 128 | 14.42 to 14.65 | 0.23 | 0.11 | 0.650 | F 86% |
| 129 | 14.51 to 14.72 | 0.24 | 0.08 | 0.646 | F 85% |
| 130 | 14.59 to 14.88 | 0.46 | 0.17 | 0.641 | F 86% |
| 131 | 14.66 to 15.15 | 0.14 | 0.16 | 0.636 | F 84% |
| 132 | 14.90 to 15.30 | 0.03 | 0.06 | 0.629 | F 82% |
| 133 | 15.17 to 15.41 | 0.00 | 0.09 | 0.622 | F 82% |
| 134 | 15.28 to 15.65 | 0.07 | 0.08 | 0.615 | F 82% |
| 135 | 15.60 to 15.80 | 0.06 | 0.02 | 0.606 | F 78% |
| 136 | 15.76 to 16.06 | 0.06 | 0.04 | 0.599 | F 79% |
| 137 | 16.04 to 16.74 | 0.08 | 0.04 | 0.578 | F 79% |
| 138 | 16.46 to 17.14 | 0.21 | 0.07 | 0.564 | F 85% |
| 139 | 17.22 to 17.62 | 0.25 | 0.09 | 0.546 | F 89% |
| 140 | 17.36 to 17.70 | 0.20 | 0.06 | 0.541 | F 89% |
| 141 | 17.54 to 18.07 | 0.12 | 0.07 | 0.526 | F 86% |
| 142 | 18.13 to 18.46 | 0.15 | 0.07 | 0.513 | F 90% |
| 143 | 18.27 to 18.55 | 0.16 | 0.08 | 0.508 | F 93% |
| 144 | 18.52 to 19.08 | 0.03 | 0.07 | 0.498 | F 90% |
| 145 | 18.77 to 19.61 | −0.02 | 0.03 | 0.481 | F 92% |
| 146 | 19.20 to 19.76 | −0.01 | 0.02 | 0.467 | F 93% |
| 147 | 20.91 to 20.98 | 0.07 | 0.00 | 0.423 | F 94% |
| 148 | 20.96 to 21.02 | 0.08 | 0.00 | 0.421 | F 95% |
| 149 | 21.71 to 21.77 | 0.11 | 0.01 | 0.398 | F 77% |
| 150 | 21.82 to 22.08 | 0.11 | 0.00 | 0.392 | F 76% |
| 151 | 23.07 to 23.41 | 0.04 | 0.02 | 0.352 | F 70% |
| 152 | 23.28 to 23.52 | 0.04 | 0.02 | 0.348 | F 72% |
| 153 | 23.44 to 23.74 | 0.04 | 0.02 | 0.344 | F 71% |
| 154 | 23.61 to 24.09 | 0.06 | 0.02 | 0.336 | F 68% |
| 155 | 23.82 to 24.61 | 0.07 | 0.02 | 0.324 | F 62% |
| 156 | 24.52 to 25.00 | 0.09 | 0.02 | 0.312 | F 58% |

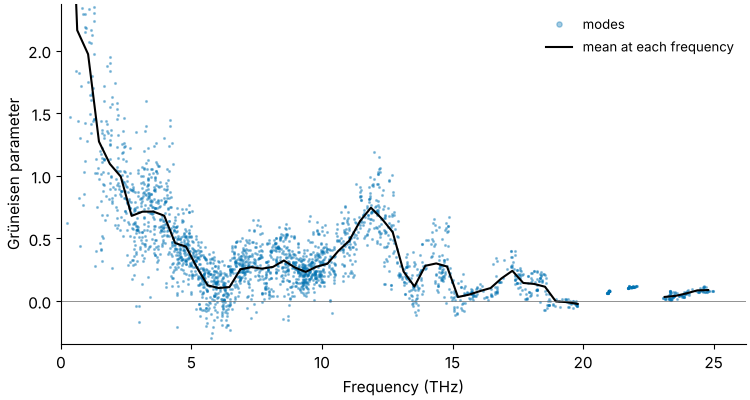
The volume Grüneisen parameters of 2,500 modes of S4 picked at random from the mesh, of which 16 lie outside the plot. A positive one softens as the crystal swells. Modes with a negative one hold 5.2% of the heat capacity at 300 K.

#### Expansion to first order

Warming at a fixed cell builds up a thermal pressure, positive in compression, whose slope with temperature is Σ c·γᵢ/V over the modes, where c is a mode's heat capacity. Letting the cell yield turns that into α = S·Σ c·γ/V. At 300 K, Cv = 2.4432 k per atom and V = 13.349 Å³ per atom, so Cv/V = 2.5269 MPa/K.

| Direction | γ, weighted by heat capacity | Thermal pressure's slope (MPa/K) | α (10⁻⁶/K) |
| --- | --- | --- | --- |
| xx | 0.202 | 0.510 | −3.73 |
| yy | 0.607 | 1.533 | 22.11 |
| zz | 0.491 | 1.240 | 47.31 |
| yz | 0.019 | 0.047 | 13.52 |
| xz | −0.020 | −0.051 | 18.36 |
| xy | −0.026 | −0.065 | −3.85 |

The first three add up to a volume coefficient of 65.7×10⁻⁶/K, and the shears are engineering strains. The tensor's principal values are −5.7, 21.0, 50.3×10⁻⁶/K. Zero-point motion alone swells the static cell by 0.91% in volume. The heat capacity at constant pressure adds T·V·α·C·α, which is 0.0263 k per atom at 300 K.

| T (K) | γ = αBV/Cv | α along a (10⁻⁶/K) | along b | along c | α volume | Volume over the static one (%) | Cp (J/(K mol of atoms)) |
| --- | --- | --- | --- | --- | --- | --- | --- |
| 30 | 1.650 | −1.55 | 3.40 | 13.97 | 18.27 | 0.928 | 1.583 |
| 40 | 1.344 | −2.31 | 5.20 | 18.78 | 24.88 | 0.950 | 2.648 |
| 50 | 1.137 | −2.93 | 6.87 | 22.61 | 30.38 | 0.978 | 3.823 |
| 75 | 0.841 | −3.94 | 10.46 | 29.03 | 40.28 | 1.067 | 6.861 |
| 100 | 0.697 | −4.34 | 13.31 | 32.82 | 46.95 | 1.176 | 9.657 |
| 125 | 0.617 | −4.40 | 15.55 | 35.28 | 51.81 | 1.300 | 12.046 |
| 150 | 0.568 | −4.32 | 17.29 | 37.00 | 55.49 | 1.434 | 14.035 |
| 200 | 0.511 | −4.09 | 19.70 | 39.24 | 60.53 | 1.725 | 17.034 |
| 250 | 0.480 | −3.91 | 21.20 | 40.59 | 63.66 | 2.037 | 19.091 |
| 300 | 0.462 | −3.78 | 22.16 | 41.47 | 65.70 | 2.360 | 20.532 |
| 350 | 0.450 | −3.69 | 22.81 | 42.07 | 67.08 | 2.692 | 21.567 |
| 400 | 0.441 | −3.63 | 23.26 | 42.49 | 68.05 | 3.030 | 22.330 |
| 450 | 0.435 | −3.59 | 23.59 | 42.80 | 68.75 | 3.372 | 22.909 |
| 500 | 0.431 | −3.56 | 23.83 | 43.03 | 69.27 | 3.718 | 23.359 |
| 600 | 0.425 | −3.52 | 24.16 | 43.34 | 69.99 | 4.414 | 24.007 |

Under 30 K the mesh is too coarse for the few modes that count. By 700 K the strain from warming has passed 1.7% in the mean or 3% in one direction, and a theory of first order gives no value.

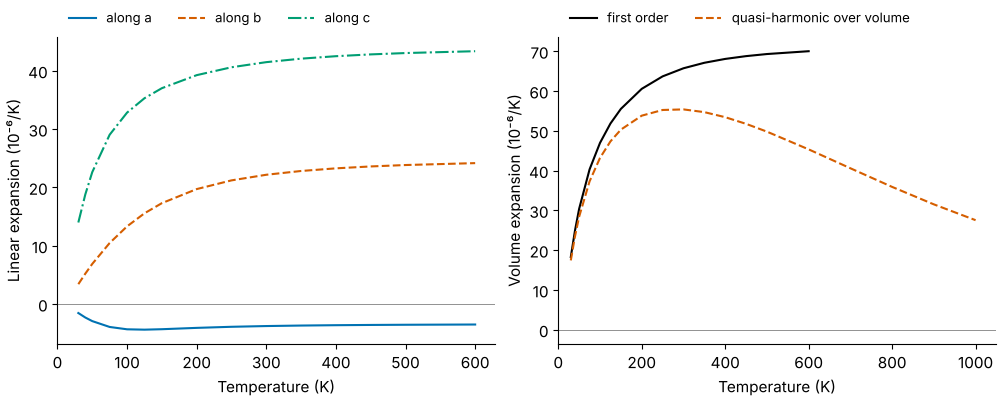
The coefficients of thermal expansion of S4, along the conventional cell's axes to first order (left) and of its volume (right). The first-order curves end before the strain from warming passes 1.7% in the mean or 3% in one direction. The quasi-harmonic curve ends where its least free energy leaves the volumes in the fit, or at 1,000 K.

#### The quasi-harmonic approximation over volume

At each of these volumes the cell's shape and the atoms were relaxed in the static potential, and the phonons were calculated again. Energies are in meV per atom, the static one being measured from the static minimum.

| Change (%) | Volume (Å³/atom) | Static energy | Static pressure (GPa) | Lowest mode (THz) | Mean (THz) | Phonons' free energy at 0 K | 300 K | 600 K | 900 K | In the fit |
| --- | --- | --- | --- | --- | --- | --- | --- | --- | --- | --- |
| −3.5 | 12.882 | 1.10 | 0.815 | 0.13 | 9.286 | 57.61 | 23.75 | −73.77 | −209.00 | yes |
| −2.0 | 13.082 | 0.33 | 0.420 | 0.08i | 9.244 | 57.34 | 23.17 | −74.84 | −210.58 | yes |
| −1.0 | 13.216 | 0.08 | 0.193 | 0.16i | 9.220 | 57.19 | 22.81 | −75.51 | −211.57 | yes |
| 0.0 | 13.349 | 0.00 | 0.000 | 0.21i | 9.197 | 57.06 | 22.45 | −76.18 | −212.55 | yes |
| 1.0 | 13.483 | 0.07 | −0.161 | 0.24i | 9.177 | 56.93 | 22.11 | −76.82 | −213.49 | yes |
| 2.0 | 13.616 | 0.26 | −0.290 | 0.27i | 9.159 | 56.82 | 21.80 | −77.39 | −214.34 | yes |
| 3.5 | 13.816 | 0.71 | −0.421 | 0.30i | 9.138 | 56.69 | 21.41 | −78.13 | −215.44 | yes |
| 5.0 | 14.017 | 1.28 | −0.479 | 0.31i | 9.127 | 56.62 | 21.20 | −78.52 | −215.99 | yes |
| 7.0 | 14.284 | 2.08 | −0.474 | 0.28i | 9.125 | 56.61 | 21.07 | −78.77 | −216.37 | yes |
| 9.5 | 14.617 | 2.74 | −0.245 | 0.28i | 9.151 | 56.77 | 21.37 | −78.25 | −215.61 | no |

Modes that are imaginary or under 0.1 THz are left out of the sums, and take their entropy with them. So the fit uses the longest run of volumes round the static one in which a real lowest mode keeps a third of its frequency, the share that is left out changes by under 0.05%, the cell relaxed, and the results lie on smooth curves.

The static energy is fitted by a third-order Birch–Murnaghan curve, which gives the calculated pressures within 0.04 GPa, and the phonons' free energy by a parabola, which misses it at 300 K by at most 0.072 meV per atom. Their sum F is least at the equilibrium volume. There B = V·∂²F/∂V², α = (∂s/∂V)/B with s the entropy, and Cp = Cv + T·V·B·α².

| T (K) | Volume (Å³/atom) | B (GPa) | α volume (10⁻⁶/K) | The same to first order | Cp (J/(K mol of atoms)) |
| --- | --- | --- | --- | --- | --- |
| 0 | 13.4579 | 16.9 | 0.0 | 0.0 | 0.000 |
| 50 | 13.4671 | 16.7 | 28.4 | 30.4 | 3.853 |
| 75 | 13.4783 | 16.5 | 37.3 | 40.3 | 6.886 |
| 100 | 13.4919 | 16.4 | 43.2 | 46.9 | 9.675 |
| 125 | 13.5074 | 16.2 | 47.3 | 51.8 | 12.058 |
| 150 | 13.5238 | 16.0 | 50.3 | 55.5 | 14.038 |
| 200 | 13.5592 | 15.7 | 53.8 | 60.5 | 17.013 |
| 250 | 13.5964 | 15.4 | 55.2 | 63.7 | 19.043 |
| 300 | 13.6339 | 15.2 | 55.4 | 65.7 | 20.452 |
| 350 | 13.6717 | 15.0 | 54.7 | 67.1 | 21.451 |
| 400 | 13.7085 | 14.8 | 53.4 | 68.0 | 22.176 |
| 450 | 13.7446 | 14.8 | 51.7 | 68.7 | 22.714 |
| 500 | 13.7796 | 14.7 | 49.8 | 69.3 | 23.120 |
| 600 | 13.8455 | 14.8 | 45.3 | 70.0 | 23.675 |
| 700 | 13.9051 | 15.1 | 40.6 | none | 24.021 |
| 800 | 13.9583 | 15.5 | 35.9 | none | 24.247 |
| 900 | 14.0053 | 16.1 | 31.5 | none | 24.401 |
| 1000 | 14.0466 | 16.8 | 27.5 | none | 24.508 |

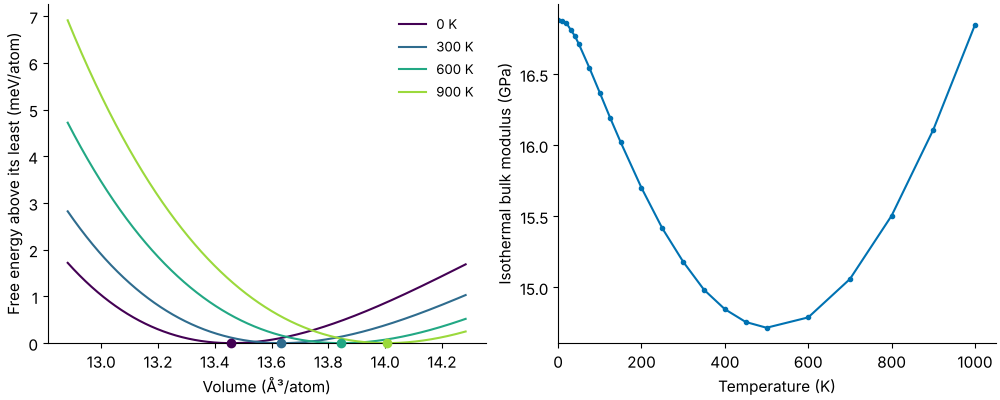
The fitted quasi-harmonic free energy of S4 against volume, each curve measured from its own lowest value, with a dot on each minimum that lies inside the range (left). The bulk modulus is the curvature at the minimum (right).

#### Error bars

A repeat of S4 in a supercell of 208 atoms had 0.41% of its interpolated modes imaginary beyond 0.3i THz, so it gives no value, and the results are sensitive to those settings.

The fit over volume was repeated without an outer volume.

| Fit | B (GPa) | α volume (10⁻⁶/K) |
| --- | --- | --- |
| All volumes | 15.18 | 55.36 |
| Without the smallest | 15.99 | 53.88 |
| Without the largest | 14.34 | 61.46 |

| Value | Source | Arithmetic | Change |
| --- | --- | --- | --- |
| Volume expansion, first order (10⁻⁶/K) | the two theories | 55.36 − 65.70 | −10.34 |
| Volume expansion, quasi-harmonic over volume (10⁻⁶/K) | the two theories | 65.70 − 55.36 | 10.34 |
| Volume expansion, quasi-harmonic over volume (10⁻⁶/K) | the fit's range | 61.46 − 55.36 | 6.10 |
| Grüneisen parameter, αBV/Cv | the two theories | −10.34 × 0.0070, which is BV/Cv in 10⁶ K | −0.07 |
| Cp (J/(K mol of atoms)) | the expansion's bar | 2 × 10.34/77.05 × 0.22, which is Cp − Cv; 77.05 is the sum of the principal expansions without their signs | 0.06 |
| Bulk modulus, quasi-harmonic over volume (GPa) | the fit's range | 14.34 − 15.18 | −0.84 |

A value's bar is the root of the sum of the squares of its changes, and at least one in the last place that is printed.

### The polymorph's values

| At 300 K | Value | Error bar | The bar covers |
| --- | --- | --- | --- |
| Volume expansion, first order (10⁻⁶/K) | 65.7 | ±10.3 | the two theories |
| Volume expansion, quasi-harmonic over volume (10⁻⁶/K) | 55.4 | ±12.0 | the two theories; the fit's range |
| Grüneisen parameter, αBV/Cv | 0.46 | ±0.07 | the two theories |
| Cp (J/(K mol of atoms)) | 20.53 | ±0.06 | the expansion's bar |
| Vibrational entropy (J/(K mol of atoms)) | 23.34 | not calculated | nothing |
| Static bulk modulus (GPa) | 17.8 | not calculated | nothing |
| Bulk modulus, quasi-harmonic over volume (GPa) | 15.2 | ±0.8 | the fit's range |
| Cp (J/(g K)) | 0.736 | ±0.002 | the expansion's bar |
| Debye temperature of the hot limit, from the mean square frequency (K) | 670 | not calculated | nothing |

The linear expansion of S4 at 300 K, to first order and in 10⁻⁶/K, is:

| Run | Along a | Along b | Along c | Least principal value | Middle | Greatest |
| --- | --- | --- | --- | --- | --- | --- |
| Main | −3.8 | 22.2 | 41.5 | −5.7 | 21.0 | 50.3 |

As a test, six supercells were drawn from the harmonic phonons' own distribution of displacements, with zero-point motion. This is the rms force that the harmonic constants miss in them, as a share of the whole, at the first of 100, 300 and 600 K where it passes 40%. A large share need not shift an element's mean frequency much.

| T (K) | All atoms of S4 | F | V | Co |
| --- | --- | --- | --- | --- |
| 600 | 50% | 52% | 49% | 48% |





## Inelastic neutron scattering of polymorph S4

The phonons here are calculated in the learned interatomic potential that was used for the structure search.

A neutron that creates a phonon loses that phonon's energy, so the scattering at each momentum transfer Q maps the spectrum. For one mode of angular frequency ω and eigenvector e, the strength is |Σ b·exp(−Q·U·Q/2)·(Q·e)/√m|²·(n + 1)·ħ/(2ω). Σ runs over the primitive cell's N atoms, b is the natural element's coherent scattering length in pymatgen's table, U the atom's mean square displacement, m its mass and n the mode's occupation. The dynamical matrix is taken at Q with the atoms' positions in its phases, so e already holds the phase factor through which the atoms interfere. S(Q, E) is the sum of the strengths in an energy bin, averaged over the directions of Q, and divided by N and by the bin's width. Modes under 0.1 THz are left out.

### Polymorph S4

The phonons are the learned potential's, from a supercell of 416 atoms. In each of 40 shells of Q, 0.25 1/Å thick, 100 vectors were drawn at random. The table gives S(Q, E) in thousandths of fm² per meV and atom, averaged over ranges of Q in 1/Å. Empty rows are skipped. Below the optical modes the scattering comes from few of the vectors, and is the least sure. Warming fills the low modes, but its thermal factor also weakens every one-phonon line, so the warm spectrum can lie under the cold one at high energies.

| Energy (meV) | 20 K, Q 0 to 2 | 20 K, Q 2 to 4 | 20 K, Q 4 to 6 | 20 K, Q 6 to 8 | 20 K, Q 8 to 10 | 300 K, Q 2 to 10 |
| --- | --- | --- | --- | --- | --- | --- |
| 0.0 to 2.6 | 0.8 | 19.7 | 31.2 | 61.7 | 96.2 | 260.6 |
| 2.6 to 5.2 | 2.4 | 37.1 | 92.4 | 132.1 | 191.6 | 225.4 |
| 5.2 to 7.9 | 1.9 | 34.7 | 84.3 | 134.6 | 178.4 | 167.5 |
| 7.9 to 10.5 | 1.6 | 30.1 | 73.7 | 115.0 | 157.6 | 123.8 |
| 10.5 to 13.1 | 1.7 | 29.8 | 73.8 | 118.3 | 162.0 | 108.1 |
| 13.1 to 15.7 | 2.1 | 33.4 | 79.2 | 134.2 | 180.2 | 108.1 |
| 15.7 to 18.4 | 1.6 | 25.0 | 62.4 | 106.2 | 141.1 | 83.4 |
| 18.4 to 21.0 | 1.9 | 28.1 | 68.6 | 117.4 | 163.3 | 90.2 |
| 21.0 to 23.6 | 1.7 | 22.8 | 54.0 | 97.8 | 135.8 | 69.1 |
| 23.6 to 26.2 | 2.1 | 22.5 | 54.2 | 95.1 | 131.6 | 59.6 |
| 26.2 to 28.8 | 2.4 | 18.0 | 44.9 | 78.1 | 109.2 | 46.4 |
| 28.8 to 31.5 | 2.0 | 14.0 | 34.4 | 61.4 | 86.0 | 36.2 |
| 31.5 to 34.1 | 2.0 | 12.4 | 30.7 | 55.4 | 80.6 | 32.8 |
| 34.1 to 36.7 | 1.9 | 10.6 | 27.1 | 48.5 | 68.7 | 27.7 |
| 36.7 to 39.3 | 3.1 | 13.7 | 34.7 | 63.7 | 89.0 | 28.8 |
| 39.3 to 42.0 | 3.1 | 12.3 | 33.7 | 60.8 | 84.5 | 28.0 |
| 42.0 to 44.6 | 1.1 | 5.6 | 14.1 | 26.4 | 36.9 | 13.5 |
| 44.6 to 47.2 | 0.9 | 4.7 | 11.9 | 22.1 | 32.1 | 12.0 |
| 47.2 to 49.8 | 0.5 | 3.6 | 9.2 | 16.6 | 22.5 | 8.9 |
| 49.8 to 52.4 | 0.5 | 3.4 | 9.2 | 14.9 | 21.9 | 8.4 |
| 52.4 to 55.1 | 0.5 | 3.2 | 8.5 | 14.7 | 21.7 | 8.2 |
| 55.1 to 57.7 | 0.6 | 3.1 | 8.8 | 14.7 | 21.2 | 7.7 |
| 57.7 to 60.3 | 0.6 | 3.3 | 8.5 | 14.2 | 20.7 | 7.5 |
| 60.3 to 62.9 | 0.8 | 4.1 | 10.8 | 18.8 | 28.1 | 9.7 |
| 62.9 to 65.6 | 0.6 | 3.4 | 8.5 | 14.3 | 22.8 | 7.5 |
| 65.6 to 68.2 | 0.3 | 1.0 | 2.7 | 4.3 | 6.4 | 2.3 |
| 68.2 to 70.8 | 0.3 | 1.3 | 3.5 | 6.3 | 8.8 | 3.0 |
| 70.8 to 73.4 | 0.6 | 2.0 | 5.0 | 9.3 | 14.6 | 4.8 |
| 73.4 to 76.0 | 0.5 | 1.8 | 4.9 | 8.0 | 13.3 | 4.4 |
| 76.0 to 78.7 | 0.6 | 1.6 | 4.1 | 7.9 | 13.4 | 4.2 |
| 78.7 to 81.3 | 0.4 | 0.9 | 2.8 | 4.6 | 8.2 | 2.5 |
| 81.3 to 83.9 | 0.2 | 0.4 | 1.0 | 2.0 | 3.1 | 1.0 |
| 83.9 to 86.5 | 0.1 | 0.4 | 0.9 | 1.5 | 1.7 | 0.4 |
| 86.5 to 89.2 | 0.4 | 1.2 | 3.2 | 5.6 | 7.9 | 1.5 |
| 89.2 to 91.8 | 0.2 | 1.4 | 3.2 | 5.9 | 8.2 | 1.8 |
| 94.4 to 97.0 | 0.2 | 1.0 | 2.6 | 4.6 | 6.2 | 1.1 |
| 97.0 to 99.7 | 0.2 | 1.2 | 3.2 | 5.3 | 7.4 | 1.3 |
| 99.7 to 102.3 | 0.1 | 0.6 | 1.5 | 2.5 | 3.8 | 0.6 |
| 102.3 to 104.9 | 0.0 | 0.2 | 0.4 | 0.6 | 0.9 | 0.2 |

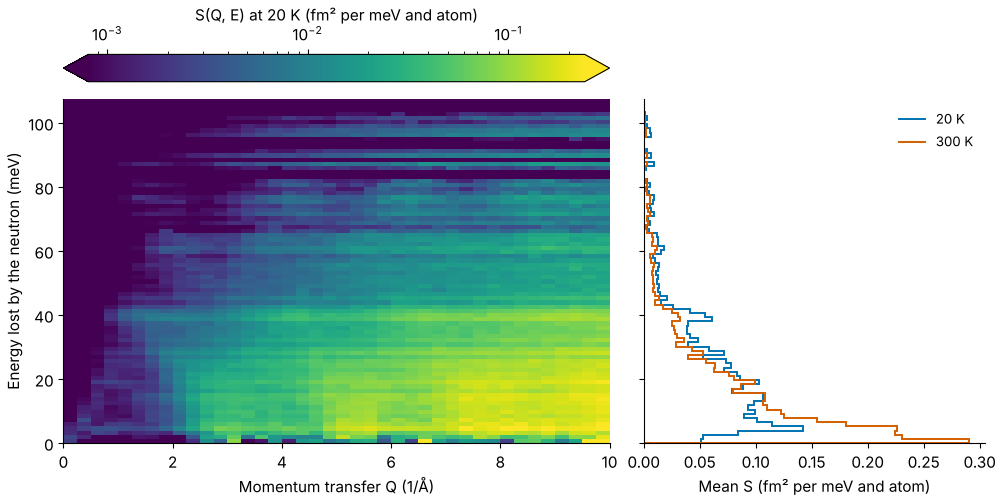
The coherent one-phonon scattering by a powder of S4 at 20 K (left, on a logarithmic scale), and its mean over Q from 2 to 10 1/Å at two temperatures (right). The speckle comes from sampling 100 vectors in each shell of Q.

These are the peaks of the mean spectrum at 20 K. A peak is a bin, 1.31 meV wide, that stands over three combined standard errors above the dip between it and any higher one. The search starts after the first bin that lies wholly above 0.1 THz, and at most the ten highest are listed.

| Energy (meV) | THz | S (fm² per meV and atom) | Standard error of S over ten batches of directions |
| --- | --- | --- | --- |
| 4.6 | 1.11 | 0.1424 | ±0.0021 |
| 13.8 | 3.33 | 0.1069 | ±0.0013 |
| 19.0 | 4.60 | 0.1031 | ±0.0015 |
| 24.3 | 5.87 | 0.0778 | ±0.0012 |
| 28.2 | 6.82 | 0.0718 | ±0.0011 |
| 32.1 | 7.77 | 0.0486 | ±0.0005 |
| 38.7 | 9.35 | 0.0610 | ±0.0006 |
| 45.2 | 10.94 | 0.0206 | ±0.0004 |
| 55.7 | 13.47 | 0.0136 | ±0.0002 |
| 61.0 | 14.74 | 0.0181 | ±0.0003 |

### Limits

As a test, six supercells were drawn from the harmonic phonons' own distribution of displacements, with zero-point motion. This is the rms force that the harmonic constants miss in them, as a share of the whole, at the first of 100, 300 and 600 K where it passes 40%. A large share need not shift an element's mean frequency much.

| T (K) | All atoms of S4 | F | V | Co |
| --- | --- | --- | --- | --- |
| 600 | 50% | 52% | 49% | 48% |

The bars cover the sampling alone. Incoherent scattering, absorption, scattering by several phonons and the modes' widths are left out, as is which Q and E an instrument can reach. With the force constants interpolated between the supercell's own wave vectors, S4 has imaginary modes down to 0.28i THz, which are left out of any sum that meets them. At q = (1/8, 0, 0) in the conventional cell's reciprocal axes, interpolation gives 0.28i THz, and a supercell that holds that wave vector gives 0.34 THz. So that mode is an artefact of the interpolation. In S4 50% of the rms force at 600 K isn't harmonic, so its values at that temperature and above are rough. No separate long-range electric term is added to the phonons, so the splitting of longitudinal from transverse optical modes is missing at Γ and rough near it. The potential has no spins, and magnetic scattering is left out.

## Powder patterns and thermal motion of polymorph S4

DFT here is VASP in r²SCAN+rVV10.

The phonons here are calculated in the learned interatomic potential that was used for the structure search.

A powder pattern is how a laboratory would recognise the phase. The lines' places follow from the cell by Bragg's law, λ = 2d sin θ, and their strengths from the structure factor F = Σ f·exp(−2π² g·U·g)·exp(2πi g·r), summed over the atoms. Here g is the reciprocal vector of length 1/d, r an atom's place, U its tensor of mean square displacements, and f its scattering strength. For X-rays f starts at the atomic number and falls with sin θ/λ, and for neutrons it's a fixed length, which doesn't grow with the atomic number. Both come from standard tables for neutral, natural atoms. The wavelength is set to λ = 1.5406 Å (copper Kα₁) throughout.

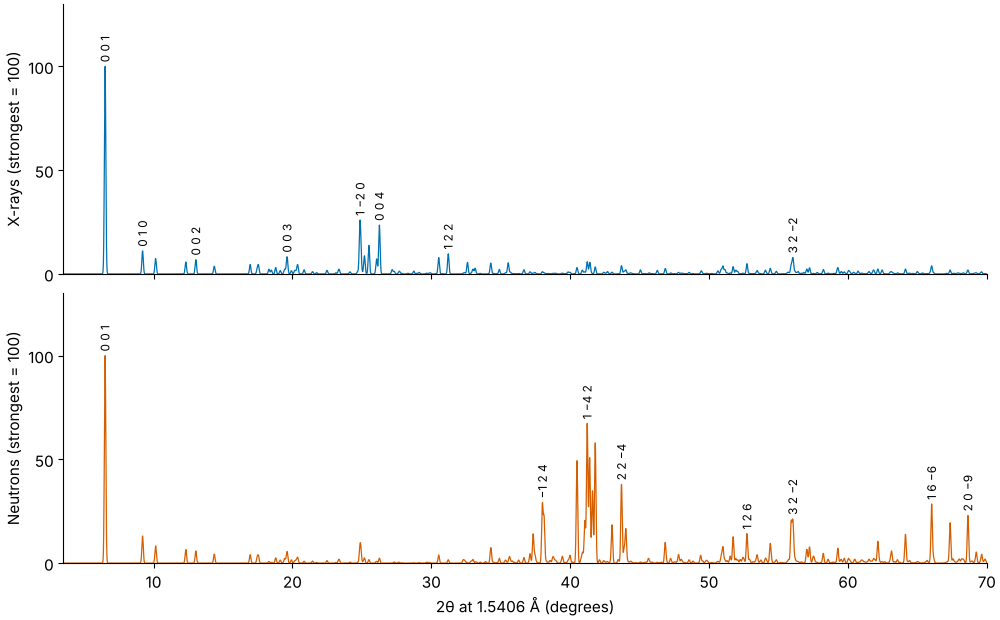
The calculated powder pattern of S4, for X-rays (top) and neutrons (bottom). Lines are given a full width of 0.12°, and some strong peaks are labelled, in the conventional cell of S4, by the reflection that adds the most at their top.

### Polymorph S4

DFT's static cell, in P1, has a = 5.255, b = 9.716 and c = 13.723 Å, with α = 101.9°, β = 96.1° and γ = 90.2°. The thermal strain comes from the learned potential's phonons in twelve strained cells. To first order it is the elastic compliance times Σ E·γ/V, where E is a mode's energy with its zero-point part, γ its Grüneisen tensor and V the volume. At 300 K that gives −0.09%, 0.84% and 1.42% along a, b and c. The cell then has a = 5.251, b = 9.798 and c = 13.916 Å, with α = 101.6°, β = 95.6° and γ = 90.3°, which is 2.4% larger in volume. The fractional coordinates are left as DFT's.

#### Thermal motion

An atom of mass m has U = Σ E·e·e*/(m·ω²), averaged over the mesh's wave vectors and summed over the branches, where E is a mode's energy with its zero-point part and e the atom's part of its eigenvector. These come from the learned potential's harmonic phonons, on a mesh of 12×6×4. A finite mesh misses a little of the longest waves' motion. At 300 K the distinct sites have the following, in Å², with B = 8π²U for the mean.

| Element and Wyckoff letter | x | y | z | Least U | Middle | Greatest | Mean U | B |
| --- | --- | --- | --- | --- | --- | --- | --- | --- |
| F a | 0.3728 | 0.2296 | 0.4031 | 0.0076 | 0.0124 | 0.0203 | 0.0134 | 1.06 |
| F a | 0.9753 | 0.5370 | 0.3162 | 0.0075 | 0.0135 | 0.0205 | 0.0138 | 1.09 |
| F a | 0.7570 | 0.5820 | 0.4900 | 0.0107 | 0.0165 | 0.0206 | 0.0159 | 1.26 |
| F a | 0.3336 | 0.2096 | 0.0620 | 0.0078 | 0.0139 | 0.0229 | 0.0148 | 1.17 |
| F a | 0.2168 | 0.4760 | 0.1326 | 0.0079 | 0.0143 | 0.0201 | 0.0141 | 1.11 |
| F a | 0.9819 | 0.8390 | 0.9562 | 0.0164 | 0.0196 | 0.0280 | 0.0214 | 1.69 |
| F a | 0.8988 | 0.8015 | 0.7677 | 0.0177 | 0.0573 | 0.0721 | 0.0490 | 3.87 |
| F a | 0.3935 | 0.4223 | 0.7743 | 0.0158 | 0.0388 | 0.0536 | 0.0361 | 2.85 |
| F a | 0.5936 | 0.1720 | 0.2282 | 0.0116 | 0.0143 | 0.0162 | 0.0140 | 1.11 |
| F a | 0.6212 | 0.3638 | 0.5777 | 0.0123 | 0.0152 | 0.0224 | 0.0166 | 1.31 |
| F a | 0.8717 | 0.3134 | 0.4043 | 0.0078 | 0.0122 | 0.0172 | 0.0124 | 0.98 |
| F a | 0.0364 | 0.5498 | 0.6658 | 0.0169 | 0.0328 | 0.0455 | 0.0317 | 2.50 |
| F a | 0.4825 | 0.4600 | 0.3192 | 0.0076 | 0.0142 | 0.0215 | 0.0144 | 1.14 |
| F a | 0.7219 | 0.4101 | 0.1278 | 0.0076 | 0.0144 | 0.0247 | 0.0156 | 1.23 |
| F a | 0.8281 | 0.1456 | 0.0542 | 0.0078 | 0.0142 | 0.0233 | 0.0151 | 1.19 |
| F a | 0.3297 | 0.7317 | 0.8513 | 0.0177 | 0.0373 | 0.0598 | 0.0382 | 3.02 |
| F a | 0.4281 | 0.9636 | 0.9530 | 0.0156 | 0.0203 | 0.0328 | 0.0229 | 1.81 |
| F a | 0.0375 | 0.5306 | 0.8740 | 0.0171 | 0.0357 | 0.0536 | 0.0354 | 2.80 |
| F a | 0.0865 | 0.2741 | 0.2291 | 0.0118 | 0.0144 | 0.0154 | 0.0139 | 1.10 |
| F a | 0.1214 | 0.2747 | 0.5746 | 0.0118 | 0.0145 | 0.0230 | 0.0164 | 1.30 |
| F a | 0.3892 | 0.7327 | 0.3959 | 0.0081 | 0.0138 | 0.0225 | 0.0148 | 1.17 |
| F a | 0.9862 | 0.0371 | 0.3181 | 0.0076 | 0.0141 | 0.0222 | 0.0146 | 1.15 |
| F a | 0.7279 | 0.1015 | 0.4813 | 0.0101 | 0.0134 | 0.0174 | 0.0137 | 1.08 |
| F a | 0.3340 | 0.7166 | 0.0595 | 0.0081 | 0.0144 | 0.0259 | 0.0162 | 1.28 |
| F a | 0.2146 | 0.9813 | 0.1310 | 0.0081 | 0.0145 | 0.0211 | 0.0146 | 1.15 |
| F a | 0.9934 | 0.3367 | 0.9548 | 0.0134 | 0.0186 | 0.0261 | 0.0193 | 1.53 |
| F a | 0.9651 | 0.2840 | 0.7609 | 0.0157 | 0.0385 | 0.0919 | 0.0487 | 3.85 |
| F a | 0.3211 | 0.9298 | 0.7583 | 0.0165 | 0.0526 | 0.0857 | 0.0516 | 4.07 |
| F a | 0.6006 | 0.6647 | 0.2255 | 0.0125 | 0.0144 | 0.0160 | 0.0143 | 1.13 |
| F a | 0.2575 | 0.0042 | 0.4832 | 0.0116 | 0.0170 | 0.0202 | 0.0163 | 1.29 |
| F a | 0.8880 | 0.8035 | 0.4017 | 0.0080 | 0.0141 | 0.0216 | 0.0146 | 1.15 |
| F a | 0.2296 | 0.4868 | 0.4828 | 0.0106 | 0.0149 | 0.0161 | 0.0138 | 1.09 |
| F a | 0.4840 | 0.9535 | 0.3115 | 0.0075 | 0.0139 | 0.0196 | 0.0137 | 1.08 |
| F a | 0.7178 | 0.9199 | 0.1248 | 0.0075 | 0.0143 | 0.0271 | 0.0163 | 1.29 |
| F a | 0.8299 | 0.6483 | 0.0568 | 0.0084 | 0.0150 | 0.0232 | 0.0156 | 1.23 |
| F a | 0.3667 | 0.2292 | 0.8695 | 0.0180 | 0.0301 | 0.0535 | 0.0338 | 2.67 |
| F a | 0.4430 | 0.4671 | 0.9668 | 0.0144 | 0.0206 | 0.0313 | 0.0221 | 1.75 |
| F a | 0.0151 | 0.0425 | 0.8789 | 0.0181 | 0.0416 | 0.0450 | 0.0349 | 2.75 |
| F a | 0.0943 | 0.7803 | 0.2289 | 0.0120 | 0.0156 | 0.0166 | 0.0148 | 1.17 |
| F a | 0.5158 | 0.1341 | 0.6638 | 0.0173 | 0.0354 | 0.0415 | 0.0314 | 2.48 |
| V a | 0.1540 | 0.8802 | 0.8456 | 0.0141 | 0.0169 | 0.0358 | 0.0222 | 1.76 |
| V a | 0.1895 | 0.3720 | 0.8496 | 0.0123 | 0.0170 | 0.0302 | 0.0198 | 1.56 |
| Co a | 0.6844 | 0.6329 | 0.3651 | 0.0063 | 0.0068 | 0.0141 | 0.0091 | 0.72 |
| Co a | 0.0206 | 0.3110 | 0.0913 | 0.0068 | 0.0073 | 0.0144 | 0.0095 | 0.75 |
| Co a | 0.9388 | 0.4399 | 0.5527 | 0.0101 | 0.0110 | 0.0162 | 0.0124 | 0.98 |
| Co a | 0.1794 | 0.3857 | 0.3529 | 0.0066 | 0.0072 | 0.0133 | 0.0090 | 0.71 |
| Co a | 0.5179 | 0.0588 | 0.0882 | 0.0070 | 0.0073 | 0.0157 | 0.0100 | 0.79 |
| Co a | 0.6784 | 0.1257 | 0.3504 | 0.0067 | 0.0071 | 0.0130 | 0.0089 | 0.70 |
| Co a | 0.0298 | 0.8108 | 0.0918 | 0.0068 | 0.0071 | 0.0160 | 0.0100 | 0.79 |
| Co a | 0.4400 | 0.1854 | 0.5521 | 0.0103 | 0.0117 | 0.0167 | 0.0129 | 1.02 |
| Co a | 0.1809 | 0.8853 | 0.3597 | 0.0065 | 0.0067 | 0.0148 | 0.0093 | 0.74 |
| Co a | 0.5256 | 0.5645 | 0.0967 | 0.0070 | 0.0073 | 0.0143 | 0.0095 | 0.75 |

| T (K) | Mean U of F | Mean U of V | Mean U of Co |
| --- | --- | --- | --- |
| 0 | 0.0046 | 0.0024 | 0.0017 |
| 100 | 0.0086 | 0.0075 | 0.0038 |
| 200 | 0.0149 | 0.0142 | 0.0069 |
| 300 | 0.0215 | 0.0210 | 0.0101 |
| 400 | 0.0283 | 0.0279 | 0.0133 |
| 600 | 0.0420 | 0.0417 | 0.0198 |
| 900 | 0.0627 | 0.0625 | 0.0296 |

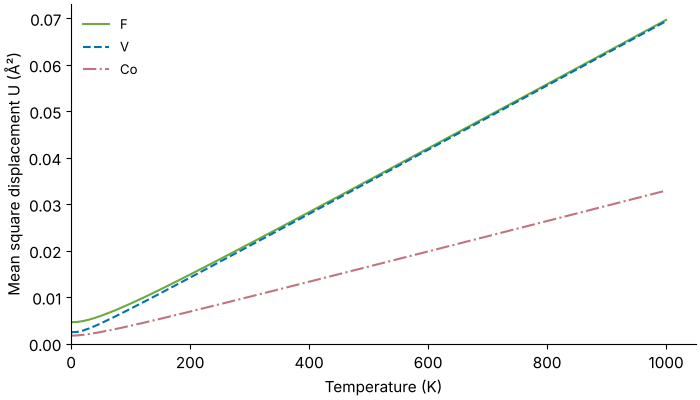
The harmonic mean square displacement along one direction in S4, averaged over directions and over each element's atoms. What remains at 0 K is zero-point motion.

#### The strongest X-ray line, worked through

For 0 0 1, d = 13.5619 Å, so 2θ = 6.51° and sin θ/λ = 0.0369 per Å. Each element's sum is over its atoms in the calculated cell of 52, and holds their phases and thermal factors.

| Element | f (electrons) | Sum, real part | Imaginary part |
| --- | --- | --- | --- |
| F | 8.90 | 2.327 | 4.062 |
| V | 22.55 | 1.150 | −1.633 |
| Co | 26.63 | −1.032 | 4.659 |

Adding f times each sum gives |F| = 124.8 electrons. The line's strength is |F|² times the number of equivalent reflections, 2, times the Lorentz and polarisation factor (1 + cos²2θ)/(sin²θ·cos θ) = 616.9. Neutrons have the same form without the factor 1 + cos²2θ.

#### Lines

From 2θ = 3.1° to 70°, 159 distinct reflections reach 1% of the strongest for X-rays or for neutrons. These are the 150 strongest. Reflections that overlap are listed apart.

| h k l | d (Å) | 2θ (°) | Equivalents | X-ray F (electrons) | X-ray strength (strongest = 100) | Neutron F (fm) | Neutron strength (strongest = 100) |
| --- | --- | --- | --- | --- | --- | --- | --- |
| 0 0 1 | 13.5619 | 6.51 | 2 | 124.8 | 100.0 | 36.6 | 100.0 |
| 0 1 0 | 9.5937 | 9.21 | 2 | 59.0 | 11.1 | 18.7 | 13.0 |
| 0 1 −1 | 8.7091 | 10.15 | 2 | 53.2 | 7.4 | 16.4 | 8.3 |
| 0 1 1 | 7.1759 | 12.32 | 2 | 57.0 | 5.8 | 17.7 | 6.6 |
| 0 0 2 | 6.7809 | 13.05 | 2 | 65.9 | 6.9 | 17.7 | 5.9 |
| 0 1 −2 | 6.1572 | 14.37 | 2 | 53.4 | 3.7 | 16.8 | 4.3 |
| 1 0 0 | 5.2237 | 16.96 | 2 | 70.0 | 4.5 | 19.1 | 4.1 |
| 0 1 2 | 5.0736 | 17.47 | 2 | 50.0 | 2.2 | 15.6 | 2.6 |
| 1 0 −1 | 5.0483 | 17.55 | 2 | 67.6 | 3.9 | 17.6 | 3.2 |
| 0 2 −1 | 4.8416 | 18.31 | 2 | 53.4 | 2.3 | 9.1 | 0.8 |
| 0 2 0 | 4.7969 | 18.48 | 2 | 49.1 | 1.9 | 6.5 | 0.4 |
| 1 0 1 | 4.7177 | 18.79 | 2 | 64.2 | 3.1 | 16.8 | 2.6 |
| 1 −1 0 | 4.6375 | 19.12 | 2 | 47.3 | 1.6 | 13.1 | 1.5 |
| 1 1 −1 | 4.5644 | 19.43 | 2 | 55.2 | 2.1 | 15.8 | 2.1 |
| 1 1 0 | 4.5396 | 19.54 | 2 | 46.1 | 1.5 | 11.4 | 1.1 |
| 0 0 3 | 4.5206 | 19.62 | 2 | 107.1 | 7.9 | 25.2 | 5.3 |
| 0 1 −3 | 4.4524 | 19.93 | 2 | 48.6 | 1.6 | 14.0 | 1.6 |
| 1 −1 1 | 4.3995 | 20.17 | 2 | 49.8 | 1.6 | 11.5 | 1.1 |
| −1 1 1 | 4.3766 | 20.27 | 2 | 41.3 | 1.1 | 12.4 | 1.2 |
| 1 0 −2 | 4.3560 | 20.37 | 2 | 57.6 | 2.1 | 13.0 | 1.3 |
| 0 2 −2 | 4.3546 | 20.38 | 2 | 60.3 | 2.3 | 13.4 | 1.4 |
| 0 2 1 | 4.2589 | 20.84 | 2 | 57.7 | 2.0 | 11.3 | 0.9 |
| 1 1 −2 | 4.1400 | 21.45 | 2 | 44.6 | 1.1 | 12.1 | 1.0 |
| 1 0 2 | 3.9501 | 22.49 | 2 | 57.7 | 1.7 | 13.7 | 1.2 |
| −1 1 2 | 3.8127 | 23.31 | 2 | 49.0 | 1.2 | 12.3 | 0.9 |
| 0 1 3 | 3.8028 | 23.37 | 2 | 57.4 | 1.6 | 15.0 | 1.3 |
| 1 −2 0 | 3.5787 | 24.86 | 2 | 221.1 | 20.5 | 34.1 | 6.2 |
| 1 2 −1 | 3.5694 | 24.93 | 2 | 155.5 | 10.1 | 33.5 | 5.9 |
| 1 −2 1 | 3.5327 | 25.19 | 2 | 145.3 | 8.6 | 21.7 | 2.4 |
| 1 2 0 | 3.4893 | 25.51 | 2 | 183.4 | 13.4 | 17.6 | 1.6 |
| 1 2 −2 | 3.4156 | 26.07 | 2 | 132.7 | 6.7 | 10.5 | 0.5 |
| −1 2 1 | 3.3921 | 26.25 | 2 | 96.6 | 3.5 | 9.1 | 0.4 |
| 0 0 4 | 3.3905 | 26.26 | 2 | 232.4 | 20.2 | 20.6 | 2.0 |
| 1 −2 2 | 3.2783 | 27.18 | 2 | 77.1 | 2.1 | 3.2 | 0.0 |
| 1 2 −3 | 3.1035 | 28.74 | 2 | 66.2 | 1.4 | 7.1 | 0.2 |
| 1 −2 3 | 2.9255 | 30.53 | 2 | 170.7 | 7.9 | 33.0 | 3.9 |
| 1 2 2 | 2.8625 | 31.22 | 2 | 194.3 | 9.7 | 21.8 | 1.6 |
| 1 −3 1 | 2.7701 | 32.29 | 2 | 34.7 | 0.3 | 19.2 | 1.2 |
| 1 2 −4 | 2.7441 | 32.60 | 2 | 153.1 | 5.5 | 5.2 | 0.1 |
| 0 0 5 | 2.7124 | 33.00 | 2 | 99.4 | 2.3 | 23.7 | 1.7 |
| −1 2 3 | 2.6999 | 33.15 | 2 | 108.2 | 2.7 | 1.4 | 0.0 |
| 2 0 −1 | 2.6141 | 34.28 | 2 | 141.2 | 4.2 | 39.4 | 4.5 |
| 2 0 0 | 2.6119 | 34.31 | 2 | 75.7 | 1.2 | 33.8 | 3.3 |
| 1 −2 4 | 2.5690 | 34.90 | 2 | 103.9 | 2.2 | 29.0 | 2.4 |
| 2 0 −2 | 2.5242 | 35.54 | 2 | 165.7 | 5.4 | 11.1 | 0.3 |
| 2 0 1 | 2.5180 | 35.63 | 2 | 8.1 | 0.0 | 32.4 | 2.8 |
| 2 −1 1 | 2.4736 | 36.29 | 2 | 20.6 | 0.1 | 23.9 | 1.5 |
| 0 4 −1 | 2.4485 | 36.67 | 2 | 104.1 | 2.0 | 32.3 | 2.7 |
| 0 4 −2 | 2.4208 | 37.11 | 2 | 76.9 | 1.0 | 42.7 | 4.6 |
| 1 2 −5 | 2.4067 | 37.33 | 2 | 44.7 | 0.3 | 75.1 | 13.9 |
| 0 4 0 | 2.3984 | 37.47 | 2 | 59.3 | 0.6 | 35.4 | 3.1 |
| 2 0 −3 | 2.3673 | 37.98 | 2 | 41.0 | 0.3 | 32.3 | 2.5 |
| −1 2 4 | 2.3660 | 38.00 | 2 | 69.0 | 0.8 | 103.0 | 25.4 |
| 2 0 2 | 2.3588 | 38.12 | 2 | 59.9 | 0.6 | 94.6 | 21.3 |
| 0 4 −3 | 2.3227 | 38.74 | 2 | 35.6 | 0.2 | 30.5 | 2.1 |
| 2 −2 0 | 2.3187 | 38.81 | 2 | 30.6 | 0.2 | 28.1 | 1.8 |
| 0 4 1 | 2.2837 | 39.43 | 2 | 49.3 | 0.4 | 27.4 | 1.7 |
| −2 2 1 | 2.2823 | 39.45 | 2 | 5.9 | 0.0 | 21.9 | 1.1 |
| 0 0 6 | 2.2603 | 39.85 | 2 | 79.1 | 0.9 | 25.1 | 1.4 |
| 1 −2 5 | 2.2527 | 39.99 | 2 | 68.7 | 0.7 | 39.6 | 3.4 |
| 0 2 −6 | 2.2262 | 40.49 | 2 | 139.7 | 2.9 | 151.2 | 48.9 |
| 1 4 −1 | 2.2105 | 40.79 | 2 | 3.9 | 0.0 | 28.9 | 1.8 |
| 1 2 4 | 2.2062 | 40.87 | 2 | 109.9 | 1.7 | 22.1 | 1.0 |
| 1 4 −2 | 2.2051 | 40.89 | 2 | 19.7 | 0.1 | 42.3 | 3.8 |
| 2 2 −3 | 2.1966 | 41.06 | 2 | 76.6 | 0.8 | 97.8 | 20.0 |
| −2 2 2 | 2.1883 | 41.22 | 2 | 108.0 | 1.6 | 122.4 | 31.0 |
| 1 −4 2 | 2.1878 | 41.23 | 2 | 174.1 | 4.3 | 132.2 | 36.2 |
| 0 2 5 | 2.1793 | 41.40 | 2 | 141.7 | 2.8 | 153.7 | 48.5 |
| 2 0 −4 | 2.1780 | 41.42 | 2 | 129.7 | 2.3 | 11.3 | 0.3 |
| 0 4 −4 | 2.1773 | 41.44 | 2 | 60.8 | 0.5 | 29.0 | 1.7 |
| 2 2 1 | 2.1746 | 41.49 | 2 | 53.3 | 0.4 | 23.8 | 1.2 |
| 2 0 3 | 2.1688 | 41.61 | 2 | 26.7 | 0.1 | 130.2 | 34.5 |
| 1 1 5 | 2.1603 | 41.78 | 2 | 36.8 | 0.2 | 24.1 | 1.2 |
| 1 4 0 | 2.1590 | 41.81 | 2 | 152.8 | 3.2 | 167.8 | 56.8 |
| 1 4 −3 | 2.1441 | 42.11 | 2 | 2.4 | 0.0 | 28.4 | 1.6 |
| 0 4 2 | 2.1295 | 42.41 | 2 | 75.5 | 0.8 | 24.3 | 1.2 |
| 1 −4 3 | 2.1012 | 43.01 | 2 | 80.7 | 0.8 | 98.0 | 18.4 |
| −1 2 5 | 2.0808 | 43.45 | 2 | 27.1 | 0.1 | 30.3 | 1.7 |
| 2 2 −4 | 2.0700 | 43.69 | 2 | 179.8 | 4.0 | 140.7 | 37.0 |
| 1 4 1 | 2.0616 | 43.88 | 2 | 95.2 | 1.1 | 59.1 | 6.5 |
| −2 2 3 | 2.0560 | 44.01 | 2 | 125.7 | 1.9 | 93.2 | 16.0 |
| 0 4 −5 | 2.0105 | 45.06 | 2 | 121.1 | 1.7 | 14.0 | 0.3 |
| 1 −2 6 | 1.9862 | 45.64 | 2 | 17.7 | 0.0 | 34.9 | 2.1 |
| 0 4 3 | 1.9605 | 46.27 | 2 | 124.5 | 1.7 | 11.6 | 0.2 |
| 0 2 −7 | 1.9381 | 46.84 | 2 | 95.8 | 1.0 | 69.5 | 8.0 |
| 0 0 7 | 1.9374 | 46.86 | 2 | 125.0 | 1.6 | 34.8 | 2.0 |
| 2 2 −5 | 1.9231 | 47.22 | 2 | 57.8 | 0.3 | 35.1 | 2.0 |
| 0 2 6 | 1.9014 | 47.80 | 2 | 77.6 | 0.6 | 48.3 | 3.7 |
| 2 2 3 | 1.8938 | 48.00 | 2 | 57.9 | 0.3 | 33.2 | 1.8 |
| 1 2 −7 | 1.8733 | 48.56 | 2 | 87.2 | 0.7 | 31.7 | 1.6 |
| −1 2 6 | 1.8438 | 49.39 | 2 | 35.3 | 0.1 | 39.3 | 2.3 |
| 1 −4 5 | 1.8435 | 49.40 | 2 | 13.1 | 0.0 | 30.5 | 1.4 |
| 0 4 −6 | 1.8420 | 49.44 | 2 | 123.2 | 1.4 | 5.8 | 0.1 |
| 2 0 −6 | 1.8014 | 50.63 | 2 | 129.5 | 1.5 | 23.5 | 0.8 |
| 2 −4 1 | 1.7932 | 50.88 | 2 | 90.0 | 0.7 | 36.1 | 1.9 |
| 2 −4 0 | 1.7894 | 51.00 | 2 | 206.5 | 3.7 | 72.8 | 7.6 |
| 2 4 −2 | 1.7847 | 51.14 | 2 | 150.2 | 1.9 | 26.0 | 1.0 |
| 2 4 −1 | 1.7795 | 51.30 | 2 | 78.2 | 0.5 | 28.4 | 1.1 |
| 2 2 −6 | 1.7726 | 51.52 | 2 | 61.1 | 0.3 | 45.3 | 2.9 |
| 1 −2 7 | 1.7656 | 51.73 | 2 | 202.4 | 3.4 | 94.4 | 12.5 |
| 2 4 −3 | 1.7596 | 51.92 | 2 | 144.0 | 1.7 | 37.1 | 1.9 |
| −2 4 1 | 1.7554 | 52.06 | 2 | 114.0 | 1.1 | 25.1 | 0.9 |
| 3 0 −1 | 1.7495 | 52.25 | 2 | 11.5 | 0.0 | 34.3 | 1.6 |
| 2 2 4 | 1.7439 | 52.43 | 2 | 58.9 | 0.3 | 37.9 | 2.0 |
| 3 0 0 | 1.7412 | 52.51 | 2 | 12.3 | 0.0 | 31.3 | 1.3 |
| 1 2 6 | 1.7346 | 52.73 | 2 | 248.2 | 5.0 | 101.3 | 13.9 |
| 3 0 −2 | 1.7290 | 52.91 | 2 | 9.0 | 0.0 | 32.2 | 1.4 |
| 2 −4 3 | 1.7127 | 53.46 | 2 | 141.6 | 1.6 | 53.6 | 3.8 |
| 0 0 8 | 1.6952 | 54.05 | 2 | 137.0 | 1.4 | 30.8 | 1.2 |
| 2 4 1 | 1.6852 | 54.40 | 2 | 179.2 | 2.4 | 80.6 | 8.4 |
| 1 2 −8 | 1.6726 | 54.84 | 2 | 122.6 | 1.1 | 31.0 | 1.2 |
| −1 2 7 | 1.6480 | 55.73 | 2 | 92.2 | 0.6 | 34.0 | 1.4 |
| −3 2 1 | 1.6432 | 55.91 | 2 | 226.6 | 3.6 | 118.4 | 17.3 |
| 3 2 −2 | 1.6405 | 56.01 | 2 | 247.9 | 4.3 | 96.4 | 11.5 |
| 2 −4 4 | 1.6391 | 56.06 | 2 | 235.5 | 3.9 | 92.9 | 10.6 |
| 1 4 −7 | 1.6358 | 56.19 | 2 | 55.1 | 0.2 | 34.3 | 1.4 |
| 2 0 6 | 1.6298 | 56.41 | 2 | 124.8 | 1.1 | 20.1 | 0.5 |
| 3 2 −3 | 1.6138 | 57.02 | 2 | 116.6 | 0.9 | 50.4 | 3.0 |
| −3 2 2 | 1.6130 | 57.05 | 2 | 145.6 | 1.4 | 48.1 | 2.8 |
| 2 4 2 | 1.6083 | 57.23 | 2 | 209.5 | 2.9 | 80.7 | 7.8 |
| 2 2 5 | 1.6020 | 57.48 | 2 | 51.5 | 0.2 | 39.3 | 1.8 |
| −1 4 5 | 1.6003 | 57.55 | 2 | 19.0 | 0.0 | 40.0 | 1.9 |
| 1 −2 8 | 1.5832 | 58.23 | 2 | 171.6 | 1.9 | 62.2 | 4.5 |
| 0 6 −4 | 1.5747 | 58.57 | 2 | 53.5 | 0.2 | 34.6 | 1.4 |
| 1 −6 2 | 1.5585 | 59.24 | 2 | 135.8 | 1.1 | 23.6 | 0.6 |
| 1 2 7 | 1.5577 | 59.27 | 2 | 123.8 | 0.9 | 73.0 | 6.0 |
| 1 6 −3 | 1.5465 | 59.75 | 2 | 83.0 | 0.4 | 34.6 | 1.3 |
| 1 −6 0 | 1.5399 | 60.03 | 2 | 115.4 | 0.8 | 39.1 | 1.7 |
| 0 2 −9 | 1.5290 | 60.50 | 2 | 40.9 | 0.1 | 33.5 | 1.2 |
| 3 2 2 | 1.5238 | 60.73 | 2 | 150.4 | 1.3 | 17.4 | 0.3 |
| 0 6 −5 | 1.5188 | 60.95 | 2 | 49.7 | 0.1 | 31.9 | 1.1 |
| 1 −6 4 | 1.4986 | 61.86 | 2 | 152.1 | 1.3 | 36.3 | 1.4 |
| 2 2 −8 | 1.4963 | 61.97 | 2 | 52.8 | 0.2 | 33.5 | 1.2 |
| 2 0 −8 | 1.4923 | 62.15 | 2 | 203.7 | 2.3 | 98.7 | 10.2 |
| −1 2 8 | 1.4855 | 62.47 | 2 | 153.5 | 1.3 | 14.2 | 0.2 |
| 1 6 −5 | 1.4712 | 63.15 | 2 | 110.4 | 0.7 | 64.9 | 4.3 |
| 2 −4 6 | 1.4627 | 63.55 | 2 | 63.7 | 0.2 | 38.1 | 1.5 |
| −1 6 2 | 1.4507 | 64.14 | 2 | 209.1 | 2.3 | 114.5 | 13.2 |
| 3 2 −6 | 1.4338 | 64.99 | 2 | 148.9 | 1.1 | 23.8 | 0.6 |
| 1 6 −6 | 1.4138 | 66.03 | 2 | 275.6 | 3.7 | 168.4 | 27.3 |
| −1 6 3 | 1.3891 | 67.36 | 2 | 194.6 | 1.8 | 138.4 | 18.0 |
| 3 4 −4 | 1.3884 | 67.40 | 2 | 47.0 | 0.1 | 37.9 | 1.3 |
| 2 −6 2 | 1.3850 | 67.58 | 2 | 44.3 | 0.1 | 37.4 | 1.3 |
| 2 −2 8 | 1.3741 | 68.19 | 2 | 51.4 | 0.1 | 45.1 | 1.9 |
| 2 0 −9 | 1.3662 | 68.64 | 2 | 187.2 | 1.6 | 155.5 | 22.1 |
| 0 0 10 | 1.3562 | 69.22 | 2 | 86.5 | 0.3 | 35.8 | 1.2 |
| 2 2 7 | 1.3558 | 69.24 | 2 | 61.1 | 0.2 | 64.8 | 3.8 |
| −3 2 6 | 1.3495 | 69.61 | 2 | 126.9 | 0.7 | 36.6 | 1.2 |
| 1 6 −7 | 1.3491 | 69.63 | 2 | 66.8 | 0.2 | 53.4 | 2.6 |
| 0 6 4 | 1.3448 | 69.89 | 2 | 47.2 | 0.1 | 42.1 | 1.6 |

### Limits

As a test, six supercells were drawn from the harmonic phonons' own distribution of displacements, with zero-point motion. This is the rms force that the harmonic constants miss in them, as a share of the whole, at the first of 100, 300 and 600 K where it passes 40%. A large share need not shift an element's mean frequency much.

| T (K) | All atoms of S4 | F | V | Co |
| --- | --- | --- | --- | --- |
| 600 | 50% | 52% | 49% | 48% |

Texture, absorption, anomalous scattering and diffuse scattering are left out. The neutron pattern is the nuclei's alone, with no magnetic lines. With the force constants interpolated between the supercell's own wave vectors, S4 has imaginary modes down to 0.28i THz, which are left out of any sum that meets them. At q = (1/8, 0, 0) in the conventional cell's reciprocal axes, interpolation gives 0.28i THz, and a supercell that holds that wave vector gives 0.34 THz. So that mode is an artefact of the interpolation. In S4 50% of the rms force at 600 K isn't harmonic, so its values at that temperature and above are rough. No separate long-range electric term is added to the phonons, so the splitting of longitudinal from transverse optical modes is missing at Γ and rough near it. Fluorescence from Co would raise the background at this wavelength (copper Kα₁).

## Local structure and the atoms' vibrations of polymorph S4

The phonons here are calculated in the learned interatomic potential that was used for the structure search.

Total scattering and X-ray absorption fine structure see distances between atoms, blurred by vibration. Neighbours tend to move together, so the blur is less than their separate motions would give. For two atoms joined by the unit vector d, the mean square relative displacement is σ² = d·U₁·d + d·U₂·d − 2⟨(d·u₁)(d·u₂)⟩, where U is an atom's own mean square displacement and the last term is summed over all the phonons with their phases.

### Polymorph S4

The phonons are the learned potential's, from a supercell of 416 atoms and a mesh of 12×6×4 wave vectors. Distances are those of its static structure, with no thermal expansion.

#### Near contacts

Each row is a set of contacts that symmetry makes equal, in the first shell of its two elements. Two elements are listed if their shortest distance is within 1.25 times the larger of their nearest-neighbour distances. A shell ends at the widest gap in their distances that begins within 1.35 times the shortest. σ² is in Å². The last column is the share of the two atoms' separate motion at 300 K that their moving together removes.

| Pair | Length (Å) | In the primitive cell | σ² at 20 K | σ² at 100 K | σ² at 200 K | σ² at 300 K | σ² at 450 K | σ² at 600 K | Correlation |
| --- | --- | --- | --- | --- | --- | --- | --- | --- | --- |
| V–F | 1.690 | 1 | 0.0015 | 0.0016 | 0.0016 | 0.0016 | 0.0018 | 0.0021 | 96% |
| V–F | 1.693 | 1 | 0.0016 | 0.0016 | 0.0016 | 0.0017 | 0.0019 | 0.0022 | 95% |
| V–F | 1.694 | 1 | 0.0016 | 0.0016 | 0.0016 | 0.0017 | 0.0019 | 0.0022 | 96% |
| V–F | 1.696 | 1 | 0.0016 | 0.0016 | 0.0016 | 0.0017 | 0.0019 | 0.0022 | 95% |
| V–F | 1.720 | 1 | 0.0016 | 0.0016 | 0.0017 | 0.0018 | 0.0020 | 0.0024 | 97% |
| V–F | 1.720 | 1 | 0.0016 | 0.0016 | 0.0017 | 0.0018 | 0.0020 | 0.0024 | 97% |
| V–F | 1.721 | 1 | 0.0016 | 0.0016 | 0.0017 | 0.0018 | 0.0020 | 0.0024 | 97% |
| V–F | 1.723 | 1 | 0.0016 | 0.0016 | 0.0017 | 0.0018 | 0.0020 | 0.0024 | 97% |
| V–F | 1.957 | 1 | 0.0032 | 0.0034 | 0.0042 | 0.0053 | 0.0073 | 0.0093 | 83% |
| V–F | 1.964 | 1 | 0.0033 | 0.0036 | 0.0045 | 0.0057 | 0.0079 | 0.0102 | 84% |
| V–F | 1.982 | 1 | 0.0033 | 0.0035 | 0.0045 | 0.0057 | 0.0078 | 0.0101 | 86% |
| V–F | 1.988 | 1 | 0.0034 | 0.0036 | 0.0046 | 0.0059 | 0.0081 | 0.0105 | 82% |
| Co–F | 1.708 | 1 | 0.0016 | 0.0016 | 0.0016 | 0.0017 | 0.0020 | 0.0023 | 95% |
| Co–F | 1.710 | 1 | 0.0016 | 0.0016 | 0.0016 | 0.0017 | 0.0020 | 0.0023 | 95% |
| Co–F | 1.831 | 1 | 0.0025 | 0.0025 | 0.0028 | 0.0034 | 0.0044 | 0.0055 | 87% |
| Co–F | 1.835 | 1 | 0.0025 | 0.0026 | 0.0029 | 0.0035 | 0.0046 | 0.0058 | 87% |
| Co–F | 1.841 | 1 | 0.0024 | 0.0025 | 0.0028 | 0.0034 | 0.0044 | 0.0055 | 78% |
| Co–F | 1.848 | 1 | 0.0026 | 0.0026 | 0.0030 | 0.0036 | 0.0048 | 0.0060 | 78% |
| Co–F | 1.851 | 1 | 0.0027 | 0.0028 | 0.0033 | 0.0040 | 0.0054 | 0.0068 | 76% |
| Co–F | 1.851 | 1 | 0.0026 | 0.0027 | 0.0032 | 0.0039 | 0.0052 | 0.0066 | 76% |
| Co–F | 1.851 | 1 | 0.0025 | 0.0026 | 0.0029 | 0.0035 | 0.0046 | 0.0057 | 87% |
| Co–F | 1.852 | 1 | 0.0025 | 0.0026 | 0.0029 | 0.0035 | 0.0046 | 0.0058 | 86% |
| Co–F | 1.857 | 1 | 0.0027 | 0.0029 | 0.0035 | 0.0043 | 0.0058 | 0.0074 | 73% |
| Co–F | 1.858 | 1 | 0.0029 | 0.0032 | 0.0040 | 0.0051 | 0.0069 | 0.0089 | 72% |
| Co–F | 1.867 | 1 | 0.0027 | 0.0029 | 0.0034 | 0.0041 | 0.0055 | 0.0070 | 76% |
| Co–F | 1.870 | 1 | 0.0025 | 0.0025 | 0.0028 | 0.0033 | 0.0043 | 0.0054 | 78% |
| Co–F | 1.873 | 1 | 0.0030 | 0.0032 | 0.0040 | 0.0050 | 0.0068 | 0.0088 | 80% |
| Co–F | 1.873 | 1 | 0.0029 | 0.0031 | 0.0038 | 0.0048 | 0.0065 | 0.0083 | 73% |
| Co–F | 1.875 | 1 | 0.0026 | 0.0026 | 0.0029 | 0.0035 | 0.0046 | 0.0058 | 77% |
| Co–F | 1.880 | 1 | 0.0030 | 0.0033 | 0.0041 | 0.0053 | 0.0072 | 0.0093 | 82% |
| Co–F | 1.884 | 1 | 0.0027 | 0.0028 | 0.0032 | 0.0039 | 0.0052 | 0.0066 | 86% |
| Co–F | 1.890 | 1 | 0.0027 | 0.0028 | 0.0032 | 0.0039 | 0.0052 | 0.0066 | 88% |
| Co–F | 1.891 | 1 | 0.0031 | 0.0034 | 0.0043 | 0.0056 | 0.0076 | 0.0098 | 80% |
| Co–F | 1.896 | 1 | 0.0025 | 0.0025 | 0.0028 | 0.0033 | 0.0043 | 0.0054 | 86% |
| Co–F | 1.896 | 1 | 0.0027 | 0.0028 | 0.0031 | 0.0038 | 0.0050 | 0.0063 | 76% |
| Co–F | 1.897 | 1 | 0.0027 | 0.0028 | 0.0032 | 0.0039 | 0.0051 | 0.0065 | 74% |
| Co–F | 1.897 | 1 | 0.0025 | 0.0025 | 0.0028 | 0.0033 | 0.0043 | 0.0054 | 85% |
| Co–F | 1.899 | 1 | 0.0033 | 0.0038 | 0.0049 | 0.0065 | 0.0090 | 0.0116 | 79% |
| Co–F | 1.906 | 1 | 0.0030 | 0.0032 | 0.0038 | 0.0047 | 0.0064 | 0.0081 | 71% |
| Co–F | 1.906 | 1 | 0.0029 | 0.0030 | 0.0036 | 0.0044 | 0.0059 | 0.0075 | 74% |
| Co–F | 1.906 | 1 | 0.0029 | 0.0030 | 0.0037 | 0.0046 | 0.0062 | 0.0079 | 84% |
| Co–F | 1.907 | 1 | 0.0029 | 0.0032 | 0.0039 | 0.0050 | 0.0068 | 0.0087 | 85% |
| Co–F | 1.907 | 1 | 0.0029 | 0.0030 | 0.0036 | 0.0045 | 0.0060 | 0.0076 | 72% |
| Co–F | 1.909 | 1 | 0.0028 | 0.0030 | 0.0035 | 0.0043 | 0.0058 | 0.0074 | 74% |
| Co–F | 1.911 | 1 | 0.0029 | 0.0030 | 0.0035 | 0.0044 | 0.0059 | 0.0075 | 72% |
| Co–F | 1.915 | 1 | 0.0028 | 0.0029 | 0.0033 | 0.0041 | 0.0054 | 0.0069 | 75% |
| Co–F | 1.915 | 1 | 0.0030 | 0.0032 | 0.0039 | 0.0048 | 0.0065 | 0.0084 | 70% |
| Co–F | 1.917 | 1 | 0.0029 | 0.0031 | 0.0036 | 0.0045 | 0.0061 | 0.0077 | 73% |
| Co–F | 1.917 | 1 | 0.0034 | 0.0039 | 0.0051 | 0.0067 | 0.0093 | 0.0121 | 78% |
| Co–F | 1.922 | 1 | 0.0033 | 0.0035 | 0.0045 | 0.0057 | 0.0079 | 0.0102 | 80% |
| Co–F | 1.924 | 1 | 0.0026 | 0.0027 | 0.0031 | 0.0038 | 0.0050 | 0.0063 | 85% |
| Co–F | 1.924 | 1 | 0.0030 | 0.0032 | 0.0039 | 0.0050 | 0.0068 | 0.0087 | 70% |
| Co–F | 1.924 | 1 | 0.0030 | 0.0032 | 0.0039 | 0.0049 | 0.0066 | 0.0085 | 70% |
| Co–F | 1.929 | 1 | 0.0027 | 0.0028 | 0.0032 | 0.0039 | 0.0051 | 0.0065 | 83% |
| Co–F | 1.931 | 1 | 0.0032 | 0.0035 | 0.0044 | 0.0057 | 0.0078 | 0.0100 | 66% |
| Co–F | 1.932 | 1 | 0.0031 | 0.0033 | 0.0040 | 0.0050 | 0.0069 | 0.0088 | 69% |
| Co–F | 1.933 | 1 | 0.0030 | 0.0032 | 0.0038 | 0.0048 | 0.0065 | 0.0083 | 72% |
| Co–F | 1.936 | 1 | 0.0031 | 0.0032 | 0.0038 | 0.0048 | 0.0065 | 0.0083 | 70% |
| Co–F | 1.936 | 1 | 0.0030 | 0.0032 | 0.0039 | 0.0049 | 0.0067 | 0.0086 | 69% |
| Co–F | 1.937 | 1 | 0.0030 | 0.0032 | 0.0039 | 0.0049 | 0.0066 | 0.0085 | 69% |
| Co–F | 1.941 | 1 | 0.0029 | 0.0030 | 0.0035 | 0.0043 | 0.0057 | 0.0072 | 81% |
| Co–F | 1.944 | 1 | 0.0029 | 0.0030 | 0.0035 | 0.0043 | 0.0058 | 0.0073 | 82% |
| Co–F | 1.961 | 1 | 0.0033 | 0.0036 | 0.0045 | 0.0057 | 0.0079 | 0.0102 | 76% |
| Co–F | 1.967 | 1 | 0.0034 | 0.0036 | 0.0046 | 0.0059 | 0.0081 | 0.0105 | 72% |
| Co–F | 1.971 | 1 | 0.0034 | 0.0036 | 0.0046 | 0.0059 | 0.0081 | 0.0104 | 78% |
| Co–F | 1.977 | 1 | 0.0033 | 0.0036 | 0.0045 | 0.0058 | 0.0080 | 0.0103 | 81% |
| Co–F | 1.987 | 1 | 0.0034 | 0.0037 | 0.0047 | 0.0061 | 0.0084 | 0.0108 | 63% |
| Co–F | 1.989 | 1 | 0.0033 | 0.0036 | 0.0045 | 0.0057 | 0.0078 | 0.0101 | 67% |
| Co–F | 1.993 | 1 | 0.0033 | 0.0037 | 0.0047 | 0.0061 | 0.0085 | 0.0109 | 62% |
| Co–F | 1.998 | 1 | 0.0033 | 0.0036 | 0.0046 | 0.0059 | 0.0082 | 0.0105 | 63% |
| Co–F | 2.235 | 1 | 0.0064 | 0.0092 | 0.0152 | 0.0217 | 0.0318 | 0.0420 | 33% |
| Co–F | 2.291 | 1 | 0.0075 | 0.0124 | 0.0215 | 0.0312 | 0.0461 | 0.0611 | 10% |

Where a shell is narrow, a measurement sees its thermal σ² and the static variance of its lengths added together. By kind, and split at any gap of over 0.2 Å, these are:

| Pair | Contacts in the primitive cell | Mean length (Å) | Static variance (Å²) | Thermal σ² at 20 K (Å²) | At 300 K | Range of lengths (Å) | Range of σ² at 300 K |
| --- | --- | --- | --- | --- | --- | --- | --- |
| V–F from 1.69 Å | 8 | 1.707 | 0.0002 | 0.0016 | 0.0017 | 1.690 to 1.723 | 0.0016 to 0.0018 |
| V–F from 1.96 Å | 4 | 1.973 | 0.0002 | 0.0033 | 0.0057 | 1.957 to 1.988 | 0.0053 to 0.0059 |
| Co–F from 1.71 Å | 58 | 1.901 | 0.0030 | 0.0029 | 0.0045 | 1.708 to 1.998 | 0.0017 to 0.0067 |
| Co–F from 2.23 Å | 2 | 2.263 | 0.0008 | 0.0069 | 0.0265 | 2.235 to 2.291 | 0.0217 to 0.0312 |

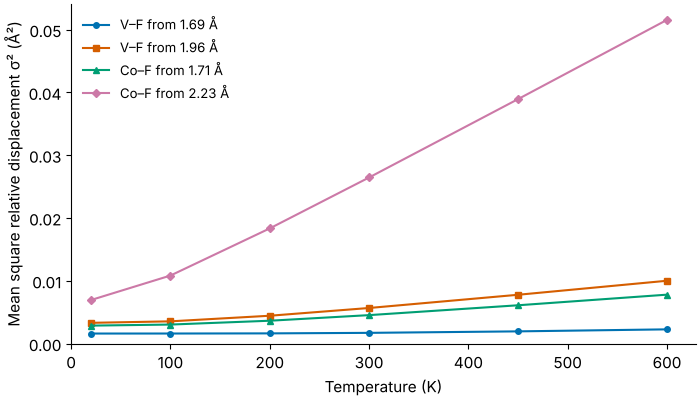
The mean σ² of each kind of near contact in S4. A stiff bond has a small value that rises slowly.

#### Pair distribution

Every pair within 13.5 Å adds a Gaussian of variance σ² at its distance. With ρᵢⱼ(r) the pairs of two elements per Å and per atom, each counted from both of its atoms, ρ the atoms per Å³ and w an element's weight, G(r) = Σ wᵢ·wⱼ·ρᵢⱼ(r)/(⟨w⟩²·r) − 4πr·ρ. Here ρ = 1/13.349. For X-rays w is taken as the atomic number, and for neutrons it is the natural element's scattering length in pymatgen's table. That length is negative for V, whose pairs with the other elements give negative peaks. At 300 K, in 1/Å²:

| r (Å) | X-rays | neutrons |
| --- | --- | --- |
| 1.20 | −1.13 | −1.13 |
| 1.30 | −1.22 | −1.22 |
| 1.40 | −1.32 | −1.32 |
| 1.50 | −1.41 | −1.41 |
| 1.60 | −1.38 | −1.50 |
| 1.70 | 1.23 | −1.40 |
| 1.80 | 2.20 | −0.17 |
| 1.90 | 6.77 | 1.66 |
| 2.00 | 2.33 | −0.33 |
| 2.10 | −1.29 | −1.74 |
| 2.20 | −1.91 | −1.97 |
| 2.30 | −1.92 | −1.75 |
| 2.40 | −1.62 | −0.62 |
| 2.50 | −0.82 | 1.96 |
| 2.60 | 0.20 | 5.14 |
| 2.70 | 0.55 | 6.35 |
| 2.80 | −0.27 | 4.18 |
| 2.90 | −1.36 | 1.21 |
| 3.00 | −1.86 | −0.38 |
| 3.10 | −1.75 | −1.04 |
| 3.20 | −1.86 | −1.48 |
| 3.30 | −1.78 | −1.68 |
| 3.40 | −0.61 | −1.47 |
| 3.50 | 2.88 | −1.19 |
| 3.60 | 6.11 | −0.52 |
| 3.70 | 3.72 | −0.05 |
| 3.80 | 1.17 | 0.15 |
| 3.90 | −0.44 | −0.32 |
| 4.00 | −1.61 | −1.22 |
| 4.10 | −1.92 | −1.61 |
| 4.20 | −1.42 | −1.56 |
| 4.30 | −0.37 | −1.19 |
| 4.40 | 0.90 | −0.50 |
| 4.50 | 1.75 | 0.32 |
| 4.60 | 1.52 | 0.95 |
| 4.70 | 0.75 | 1.39 |
| 4.80 | 0.62 | 1.80 |
| 4.90 | 0.41 | 2.04 |
| 5.00 | −0.55 | 1.94 |
| 5.10 | −0.72 | 1.80 |
| 5.20 | 0.50 | 1.88 |
| 5.30 | 1.64 | 1.81 |
| 5.40 | 1.35 | 0.97 |
| 5.50 | 0.01 | −0.48 |
| 5.60 | −0.80 | −1.44 |
| 5.70 | −0.71 | −1.64 |
| 5.80 | −0.49 | −1.61 |
| 5.90 | −0.33 | −1.57 |
| 6.00 | −0.32 | −1.38 |
| 6.10 | −0.69 | −1.11 |
| 6.20 | −1.18 | −0.91 |
| 6.30 | −1.22 | −0.72 |
| 6.40 | −0.84 | −0.47 |
| 6.50 | −0.54 | −0.33 |
| 6.60 | −0.46 | −0.30 |
| 6.70 | −0.31 | −0.08 |
| 6.80 | 0.04 | 0.27 |
| 6.90 | 0.45 | 0.61 |
| 7.00 | 0.96 | 1.10 |
| 7.10 | 1.87 | 1.84 |
| 7.20 | 1.85 | 2.26 |
| 7.30 | 0.36 | 2.06 |
| 7.40 | −0.76 | 1.56 |
| 7.50 | −1.15 | 0.79 |
| 7.60 | −0.60 | −0.04 |
| 7.70 | 0.64 | −0.58 |
| 7.80 | 1.05 | −0.86 |
| 7.90 | 0.19 | −1.17 |
| 8.00 | −0.74 | −1.70 |

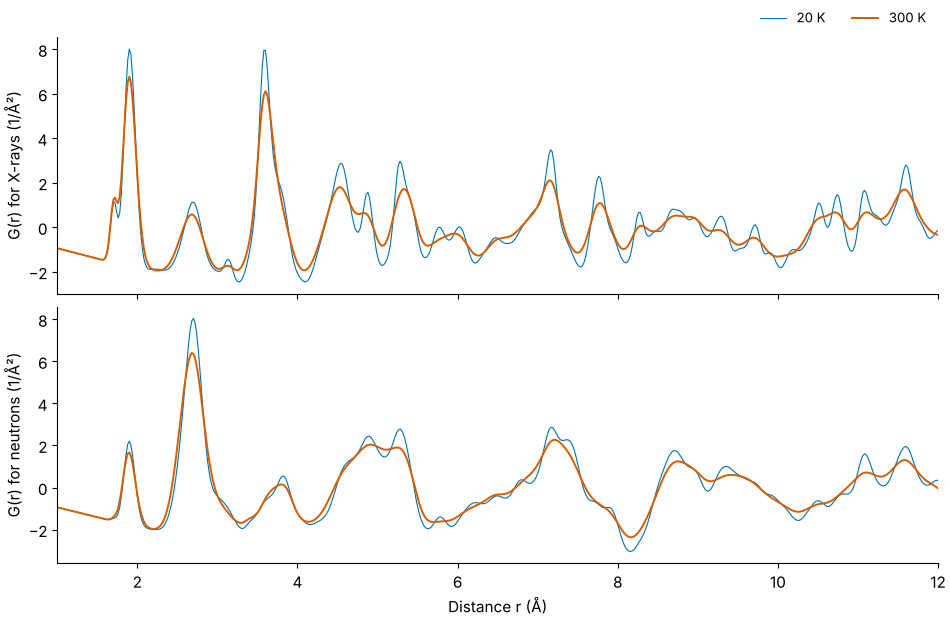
The reduced pair distribution function of S4 at 20 and 300 K, weighted for X-rays and for neutrons. The peaks' widths come from harmonic vibration alone, with no instrument's blur.

#### Kinetic energies and isotopes

An atom's kinetic energy K is half of its share of every mode's energy, and its mean force constant is its mass times its mean square angular frequency. K exceeds the classical 3kT/2 by an amount that, when hot, goes as the force constant over the mass, so among one element's sites the stiffest draws the heavy isotopes most. Modes too soft to count elsewhere are given their classical energy here. For a nominal isotope one unit heavier than the element's mean mass m, whether or not it has one, ln β = (K/kT − 3/2)/(m + 1), to first order in the mass. For the first site below at 300 K that is (46.325/25.852 − 1.5)/(19.00 + 1) = 14.60×10⁻³. Between two phases at equilibrium the difference of their 1000 ln β is the vibrational part of the fractionation, per thousand. In the heaviest elements the nucleus's size matters more.

| Element | Atoms | Nearest neighbour (Å) | K at 20 K (meV) | K at 300 K | K at 600 K | Force constant (N/m) | 1000 ln β at 300 K | At 600 K |
| --- | --- | --- | --- | --- | --- | --- | --- | --- |
| F | 1 | 1.987 | 28.326 | 46.325 | 81.499 | 121 | 14.60 | 3.81 |
| F | 1 | 1.897 | 29.206 | 47.179 | 81.995 | 136 | 16.25 | 4.29 |
| F | 1 | 1.873 | 26.866 | 46.005 | 81.356 | 117 | 13.98 | 3.68 |
| F | 1 | 1.841 | 29.512 | 47.609 | 82.266 | 145 | 17.08 | 4.55 |
| F | 1 | 1.867 | 28.682 | 46.898 | 81.847 | 132 | 15.71 | 4.15 |
| F | 1 | 1.907 | 28.519 | 46.955 | 81.874 | 133 | 15.82 | 4.18 |
| F | 1 | 1.690 | 30.564 | 50.383 | 84.082 | 206 | 22.45 | 6.31 |
| F | 1 | 1.693 | 30.816 | 50.316 | 84.030 | 204 | 22.32 | 6.26 |
| F | 1 | 1.831 | 28.803 | 47.068 | 81.952 | 135 | 16.04 | 4.25 |
| F | 1 | 1.896 | 28.939 | 47.227 | 82.028 | 138 | 16.34 | 4.33 |
| F | 1 | 1.989 | 28.805 | 46.517 | 81.601 | 124 | 14.97 | 3.91 |
| F | 1 | 1.710 | 26.284 | 48.283 | 82.865 | 167 | 18.39 | 5.13 |
| F | 1 | 1.870 | 29.185 | 47.259 | 82.049 | 138 | 16.40 | 4.34 |
| F | 1 | 1.857 | 28.175 | 46.821 | 81.822 | 131 | 15.56 | 4.13 |
| F | 1 | 1.851 | 28.304 | 46.870 | 81.848 | 132 | 15.65 | 4.15 |
| F | 1 | 1.720 | 30.775 | 49.904 | 83.728 | 194 | 21.52 | 5.97 |
| F | 1 | 1.890 | 28.798 | 47.202 | 82.016 | 137 | 16.29 | 4.31 |
| F | 1 | 1.720 | 30.975 | 49.991 | 83.774 | 195 | 21.69 | 6.01 |
| F | 1 | 1.835 | 28.614 | 46.935 | 81.875 | 133 | 15.78 | 4.18 |
| F | 1 | 1.897 | 28.934 | 47.185 | 82.004 | 137 | 16.26 | 4.30 |
| F | 1 | 1.906 | 27.051 | 46.088 | 81.400 | 118 | 14.14 | 3.72 |
| F | 1 | 1.875 | 28.806 | 47.067 | 81.943 | 135 | 16.03 | 4.24 |
| F | 1 | 1.852 | 31.787 | 48.349 | 82.614 | 155 | 18.51 | 4.89 |
| F | 1 | 1.851 | 28.883 | 47.321 | 82.107 | 140 | 16.52 | 4.40 |
| F | 1 | 1.873 | 28.843 | 47.018 | 81.915 | 134 | 15.94 | 4.22 |
| F | 1 | 1.884 | 29.052 | 47.233 | 82.029 | 138 | 16.35 | 4.33 |
| F | 1 | 1.696 | 30.409 | 50.193 | 83.957 | 202 | 22.08 | 6.19 |
| F | 1 | 1.694 | 30.264 | 50.229 | 83.986 | 203 | 22.15 | 6.22 |
| F | 1 | 1.891 | 27.437 | 46.281 | 81.513 | 122 | 14.51 | 3.83 |
| F | 1 | 1.880 | 26.746 | 45.963 | 81.333 | 116 | 13.90 | 3.65 |
| F | 1 | 1.906 | 27.494 | 46.330 | 81.533 | 122 | 14.61 | 3.85 |
| F | 1 | 1.851 | 31.758 | 48.348 | 82.614 | 155 | 18.51 | 4.89 |
| F | 1 | 1.896 | 29.436 | 47.290 | 82.055 | 138 | 16.46 | 4.35 |
| F | 1 | 1.848 | 28.351 | 46.906 | 81.867 | 133 | 15.72 | 4.17 |
| F | 1 | 1.858 | 27.794 | 46.648 | 81.728 | 128 | 15.22 | 4.03 |
| F | 1 | 1.721 | 31.065 | 49.975 | 83.762 | 195 | 21.66 | 6.00 |
| F | 1 | 1.906 | 28.406 | 47.021 | 81.919 | 134 | 15.94 | 4.22 |
| F | 1 | 1.723 | 30.839 | 49.927 | 83.736 | 194 | 21.57 | 5.98 |
| F | 1 | 1.899 | 27.049 | 46.085 | 81.405 | 118 | 14.13 | 3.72 |
| F | 1 | 1.708 | 26.040 | 48.257 | 82.857 | 167 | 18.33 | 5.13 |
| V | 1 | 1.690 | 36.916 | 54.346 | 86.384 | 750 | 11.59 | 3.29 |
| V | 1 | 1.693 | 36.793 | 54.262 | 86.333 | 746 | 11.53 | 3.27 |
| Co | 1 | 1.873 | 25.349 | 45.340 | 80.983 | 325 | 4.24 | 1.11 |
| Co | 1 | 1.851 | 25.505 | 45.501 | 81.079 | 335 | 4.34 | 1.14 |
| Co | 1 | 1.710 | 24.913 | 46.085 | 81.483 | 377 | 4.72 | 1.27 |
| Co | 1 | 1.835 | 25.917 | 45.825 | 81.267 | 353 | 4.55 | 1.20 |
| Co | 1 | 1.841 | 25.463 | 45.503 | 81.083 | 335 | 4.34 | 1.14 |
| Co | 1 | 1.831 | 25.945 | 45.827 | 81.268 | 353 | 4.55 | 1.20 |
| Co | 1 | 1.858 | 25.565 | 45.488 | 81.069 | 334 | 4.33 | 1.13 |
| Co | 1 | 1.708 | 24.854 | 46.135 | 81.513 | 380 | 4.75 | 1.28 |
| Co | 1 | 1.880 | 25.318 | 45.322 | 80.973 | 324 | 4.22 | 1.10 |
| Co | 1 | 1.851 | 25.493 | 45.466 | 81.059 | 333 | 4.32 | 1.13 |

### Limits

As a test, six supercells were drawn from the harmonic phonons' own distribution of displacements, with zero-point motion. This is the rms force that the harmonic constants miss in them, as a share of the whole, at the first of 100, 300 and 600 K where it passes 40%. A large share need not shift an element's mean frequency much.

| T (K) | All atoms of S4 | F | V | Co |
| --- | --- | --- | --- | --- |
| 600 | 50% | 52% | 49% | 48% |

The motion is harmonic, so the peaks are symmetric. These values have no error bar of their own. With the force constants interpolated between the supercell's own wave vectors, S4 has imaginary modes down to 0.28i THz, which are left out of any sum that meets them. At q = (1/8, 0, 0) in the conventional cell's reciprocal axes, interpolation gives 0.28i THz, and a supercell that holds that wave vector gives 0.34 THz. So that mode is an artefact of the interpolation. The potential has no spins, so magnetic order, its heat capacity and its coupling to the lattice are left out. In S4 50% of the rms force at 600 K isn't harmonic, so its values at that temperature and above are rough. No separate long-range electric term is added to the phonons, so the splitting of longitudinal from transverse optical modes is missing at Γ and rough near it.
